# Simulated properties of V2CrGeF20, polymorph F2

The nominal charges in V2CrGeF20 are V +5, Cr +6, Ge +4 and F -1. A structure search gave the polymorphs and their orderings their names. “The learned potential” is the interatomic potential of that search. Our DFT code, like VASP, is a plane-wave DFT code. r²SCAN+EpsX is a hybrid whose share of exact exchange is set by the crystal's calculated ε∞. These logs supplement a report on the compound, whose other calculations supply the inputs that aren't derived here.

F2-9, an ordering of polymorph F2, as relaxed in r²SCAN+rVV10 with no U, in fractional coordinates:
P1; a 5.385, b 10.501, c 12.726, α 69.5, β 77.9, γ 90.0
V 0.152 0.957 0.703
V 0.943 0.589 0.113
V 0.861 0.945 0.275
V 0.292 0.406 0.417
Cr 0.469 0.031 0.059
Cr 0.100 0.438 0.796
Ge 0.724 0.182 0.557
Ge 0.526 0.523 0.945
F 0.746 0.117 0.970
F 0.225 0.488 0.059
F 0.717 0.489 0.058
F 0.286 0.119 0.968
F 0.488 0.895 0.017
F 0.534 0.693 0.929
F 0.708 0.330 0.587
F 0.361 0.392 0.283
F 0.537 0.521 0.394
F 0.913 0.108 0.668
F 0.740 0.037 0.523
F 0.068 0.520 0.393
F 0.016 0.696 0.971
F 0.227 0.006 0.555
F 0.157 0.663 0.160
F 0.904 0.843 0.728
F 0.883 0.437 0.229
F 0.374 0.843 0.730
F 0.686 0.666 0.157
F 0.427 0.107 0.669
F 0.824 0.556 0.832
F 0.159 0.924 0.165
F 0.670 0.924 0.166
F 0.163 0.573 0.670
F 0.517 0.352 0.965
F 0.423 0.121 0.148
F 0.702 0.581 0.586
F 0.704 0.717 0.581
F 0.024 0.257 0.446
F 0.218 0.353 0.565
F 0.086 0.981 0.832
F 0.532 0.257 0.447
F 0.907 0.115 0.185
F 0.338 0.556 0.833
F 0.056 0.957 0.361
F 0.028 0.357 0.940
F 0.836 0.768 0.323
F 0.885 0.347 0.765
F 0.581 0.960 0.360
F 0.345 0.347 0.765
V has 6 F at 1.69–2.03 Å; Cr has 6 F at 1.69–2.02 Å; Ge has 6 F at 1.72–1.87 Å.
By those neighbours, no two V share an anion; no two Cr share an anion; no two Ge share an anion. All the bonds between cations and anions together form isolated groups and chains.

F2-1, one ordering of polymorph F2, as relaxed in r²SCAN+rVV10 with no U, in fractional coordinates:
P1; a 5.386, b 10.589, c 12.673, α 69.2, β 77.9, γ 90.0
V 0.153 0.957 0.701
V 0.944 0.591 0.113
V 0.471 0.036 0.060
V 0.861 0.936 0.281
Cr 0.102 0.442 0.795
Cr 0.292 0.402 0.417
Ge 0.725 0.182 0.555
Ge 0.528 0.525 0.944
F 0.749 0.122 0.973
F 0.227 0.489 0.059
F 0.716 0.488 0.059
F 0.276 0.122 0.974
F 0.494 0.901 0.012
F 0.535 0.693 0.930
F 0.708 0.328 0.588
F 0.360 0.393 0.284
F 0.531 0.519 0.396
F 0.912 0.108 0.667
F 0.741 0.038 0.522
F 0.075 0.519 0.395
F 0.015 0.695 0.969
F 0.225 0.009 0.553
F 0.157 0.667 0.156
F 0.904 0.845 0.727
F 0.888 0.441 0.230
F 0.376 0.845 0.726
F 0.685 0.665 0.157
F 0.426 0.108 0.667
F 0.826 0.558 0.831
F 0.165 0.923 0.169
F 0.670 0.923 0.168
F 0.165 0.575 0.667
F 0.518 0.355 0.963
F 0.424 0.120 0.155
F 0.701 0.578 0.585
F 0.705 0.713 0.582
F 0.023 0.257 0.444
F 0.219 0.347 0.564
F 0.089 0.980 0.832
F 0.536 0.258 0.444
F 0.904 0.106 0.194
F 0.340 0.558 0.831
F 0.052 0.945 0.369
F 0.030 0.361 0.940
F 0.841 0.762 0.322
F 0.887 0.351 0.765
F 0.579 0.945 0.368
F 0.346 0.351 0.765
V has 6 F at 1.69–2.03 Å; Cr has 6 F at 1.68–2.01 Å; Ge has 6 F at 1.72–1.87 Å.
By those neighbours, the V polyhedra share corners with one another and form isolated groups and chains; no two Cr share an anion; no two Ge share an anion. All the bonds between cations and anions together form isolated groups and chains.

A calculation below may use another cell or other axes, or relax the structure again.

## Magnetism of V2CrGeF20, polymorph F2

These runs look for the magnetic ground state. They fix a Hubbard U, try several fillings of the open shells, and go on to compare spin orders where there are any to compare.

Starting structure, polymorph F2 (state F2-1), as r²SCAN+rVV10 relaxed it
atoms  volume (Å³ an atom)
48     13.714

Our DFT code, linear response in r²SCAN+U, polymorph F2, in a first state, with U in = Cr 4.0 eV, cell repeated 2×1×1
Crystal: 96 atoms, lattice volume = 1316.534 Å³
Cr (atom 44 and its equivalents): n₀ = 3.8662, χ₀ = -0.4637 eV⁻¹, χ = -0.1309 eV⁻¹, U = 5.482 eV
Cr (atom 45 and its equivalents): n₀ = 3.8630, χ₀ = -0.4643 eV⁻¹, χ = -0.1311 eV⁻¹, U = 5.475 eV

Our DFT code, linear response in r²SCAN+U, polymorph F2, in the lowest state of the search below, with U in = Cr 5.48 eV, cell repeated 2×1×1
Crystal: 96 atoms, lattice volume = 1316.534 Å³
Cr (atom 44 and its equivalents): n₀ = 3.8345, χ₀ = -0.4538 eV⁻¹, χ = -0.1293 eV⁻¹, U = 5.532 eV
Cr (atom 45 and its equivalents): n₀ = 3.8311, χ₀ = -0.4545 eV⁻¹, χ = -0.1295 eV⁻¹, U = 5.524 eV

U by element, polymorph F2. The U used comes from the state before the last search, as the mean over that element's sites, and the last column is how far it moves when recalculated in that search's lowest state
element  U used (eV)  from             change (eV)
Cr       5.48         linear response  0.05

Occupation-matrix control in r²SCAN+U, polymorph F2, Cr with 1 electrons: 5 of 5 starts converged (the shell has 5 high-spin fillings), and the lowest 5 are listed
start            above lowest (eV an ion)  gap (eV)  moments (μB)
↑ xy, ↓ none     0.0000                    1.34      F |m| 0.00 to 0.12 Cr +1.04,+1.04
↑ z2, ↓ none     0.0000                    1.34      F |m| 0.00 to 0.12 Cr +1.04,+1.04
↑ x2-y2, ↓ none  0.1985                    1.07      F |m| 0.00 to 0.12 Cr +1.05,+1.02
↑ yz, ↓ none     0.3997                    0.94      Cr +1.01,+1.01
↑ xz, ↓ none     0.3997                    0.95      Cr +1.02,+1.01

Our DFT code, U-ramping in r²SCAN+U, polymorph F2 (some columns)
ramp step   1: up U = 0.0000 eV  F+E_penalty+E_count = -59438.14548389 eV  (n_scf = 37, accepted)
ramp step   2: up U = 0.2500 eV  F+E_penalty+E_count = -59437.64278346 eV  (n_scf = 11, accepted)
ramp step   3: up U = 0.5000 eV  F+E_penalty+E_count = -59437.14086704 eV  (n_scf = 11, accepted)
ramp step   4: up U = 1.0000 eV  F+E_penalty+E_count = -59436.13945155 eV  (n_scf = 12, accepted)
ramp step   5: up U = 1.5000 eV  F+E_penalty+E_count = -59435.14138211 eV  (n_scf = 12, accepted)
ramp step   6: up U = 2.2500 eV  F+E_penalty+E_count = -59433.65093065 eV  (n_scf = 13, accepted)
ramp step   7: up U = 3.0000 eV  F+E_penalty+E_count = -59432.16910213 eV  (n_scf = 13, accepted)
ramp step   8: up U = 3.7500 eV  F+E_penalty+E_count = -59430.69681944 eV  (n_scf = 14, accepted)
ramp step   9: up U = 4.5000 eV  F+E_penalty+E_count = -59429.23533181 eV  (n_scf = 15, accepted)
ramp step  10: up U = 5.2500 eV  F+E_penalty+E_count = -59427.78640649 eV  (n_scf = 16, accepted)
ramp step  11: up U = 5.4800 eV  F+E_penalty+E_count = -59427.34496023 eV  (n_scf = 14, accepted)

The routes to the ground state at that U, polymorph F2. Each is named for its start, which the run is free to leave. The fillings tried have the nominal charge's count of electrons, or one within an electron of it. Where none of them beat the state that the search began with, an element's lowest filling is that state's
route                          E (eV)        gap (eV)  moments (μB)
lowest of all                  -59427.34496  1.333     F |m| 0.00 to 0.12 Cr +1.04,+1.04
each element's lowest filling  -59427.34496  1.334     F |m| 0.00 to 0.12 Cr +1.04,+1.04
Our code's search              -59427.34444  1.344     F |m| 0.00 to 0.12 Cr +1.04,-1.04
U-ramping                      -59427.34496  1.333     F |m| 0.00 to 0.12 Cr +1.04,+1.04

Unlike fillings after relaxation of the cell and atoms in r²SCAN+U+D4, polymorph F2. The spin orders are calculated on filling 1
state      atoms  volume (Å³ an atom)  space group  E (eV)        gap (eV)  moments (μB)
filling 1  48     14.231               Cm           -59429.25102  1.215     F |m| 0.00 to 0.13 Cr +1.07,+1.07
filling 2  48     14.196               Cm           -59428.91536  1.116     F |m| 0.00 to 0.13 Cr +1.07,+1.08

The same in HSE06+D4, polymorph F2
state      E (eV)        gap (eV)  moments (μB)
filling 1  -59319.39818  3.039     Cr +0.84,+0.85
filling 2  -59319.31208  3.04      Cr +0.84,+0.85

The primitive cell to which the supercells and wavevectors below refer, and its spins, polymorph F2
a =   5.4044   0.0022  -0.0011  (Å; length 5.404)
b =   0.0095  10.7221  -0.0258  (Å; length 10.722)
c =   2.7012   4.5790  11.7766  (Å; length 12.921)
element  fractional position   moment (μB)
Cr       0.1018 0.4408 0.7973  +1.07
Cr       0.2919 0.4012 0.4178  +1.07

Collinear spin orders in r²SCAN+U, polymorph F2: the lowest 13 of 13, each against parallel spins in its own supercell (rows of the matrix on the primitive cell)
supercell    spins  above parallel (meV a primitive cell)  gap (eV)
101/011/002  uudd   -0.342                                 1.24
101/010/002  uudd   -0.342                                 1.24
100/020/001  uudd   -0.001                                 1.20
100/010/002  uudd   0.003                                  1.20
100/011/002  uudd   0.003                                  1.20
101/010/002  uuud   0.044                                  1.24
101/010/002  uddu   0.081                                  1.24
101/011/002  uddu   0.081                                  1.24
100/010/002  uuud   0.220                                  1.20
100/011/002  uddu   0.434                                  1.21
100/010/002  uddu   0.434                                  1.21
100/010/001  ud     0.438                                  1.21
100/020/001  uddu   0.438                                  1.21

The order that is called the lowest from here on, polymorph F2
uudd in 101/010/002
It lies 0.000 meV a primitive cell above uudd in 101/011/002, and is taken because a near-tie goes to the earlier supercell in a fixed list, and to parallel spins.

Heisenberg fit, E = −Σ J s·s′ over pairs of unit spins within 10.19 Å, polymorph F2: 13 orders, rms energy 0.285 meV, rms miss of an order that is left out 0.001 meV
pair   distance (Å)  pairs a cell  J (meV)  error (meV)
Cr–Cr  4.96–4.97     1             0.214    0.000
Cr–Cr  5.40–5.40     2             -0.087   0.000
Cr–Cr  7.34–7.34     2             0.002    0.000
Cr–Cr  8.16–8.16     2             0.001    0.000
Cr–Cr  9.67–9.67     1             -0.000   0.000

Our DFT code, HSE06, polymorph F2, the lowest order, run in supercell 101/010/002
Crystal: 96 atoms, lattice volume = 1366.167 Å³
Magnetization: 0.0000 μB (388.0000 up, 388.0000 down)
Absolute magnetization: 5.4396 μB (∫|ρ↑−ρ↓|, with the PAW one-centre terms)
E sigma→0 (E₀):  -118631.890845 eV

Our DFT code, HSE06, polymorph F2, a rival (uu in 100/010/001), run in supercell 101/010/002
Crystal: 96 atoms, lattice volume = 1366.167 Å³
Magnetization: 4.0000 μB (390.0000 up, 386.0000 down)
Absolute magnetization: 5.4517 μB (∫|ρ↑−ρ↓|, with the PAW one-centre terms)
E sigma→0 (E₀):  -118631.888762 eV

Classical Monte Carlo on the fitted couplings, without anisotropy, polymorph F2. The order parameter m is the root of the spins' share in their strongest wavevector, and the other columns are the largest cell's. χ is from the net moment's mean square with nothing subtracted, so in a cell with a net moment it grows with the cell
T (K)   m, 480 spins  m, 1344 spins  m, 4000 spins  C (k_B a spin)  χ (μB/T a spin)  net moment / saturation  wavevector
0.0305  0.403         0.362          0.339          0.97            0.136            0.002                    0.5 0.5 0.2
0.0405  0.400         0.337          0.286          0.93            0.124            0.002                    0.5 0.4 0.6
0.0537  0.390         0.345          0.255          1.04            0.126            0.002                    0.5 0.5 0.3
0.0713  0.403         0.336          0.233          1.01            0.127            0.003                    0.5 0.5 0.3
0.0946  0.383         0.292          0.223          0.91            0.16             0.004                    0.5 0.4 0.9
0.126   0.373         0.285          0.204          1.01            0.126            0.004                    0.5 0.4 0.1
0.167   0.382         0.290          0.201          0.95            0.137            0.004                    0.5 0.4 0.8

Peaks in that Monte Carlo, polymorph F2
spins  peak of m's variance (K)  maximum of smoothed C (K)  its height (k_B a spin)
480    0.08                      0.517                      1.10
1344   0.04                      0.338                      1.17
4000   0.07                      0.273                      1.13
peak of m's variance for 8 sets of couplings drawn from the fit's errors, each cooled through half as many temperatures, 480 spins (K): 0.05, 0.13, 0.04, 0.07, 0.07, 0.05, 0.12, 0.05
their standard deviation (K): 0.03
m at the lowest temperature (0.0305 K), from the smallest cell to the largest: 0.403, 0.362, 0.339
the largest cell's strongest wavevector at the 12 temperatures below the peak: 0.5 0.5 0.3 at 4; 0.5 0.5 0.2 at 2; 0.5 0.5 0.1 at 2; 0.5 0.4 0.6 at 2; others at 2
its highest m there: 0.339, too low to establish an order with one wavevector

The lowest order after its own relaxation in r²SCAN+U+D4, polymorph F2. A supercell has its own k-mesh, so this energy doesn't compare with the primitive cell's
state         atoms  volume (Å³ an atom)  space group  E (eV)         gap (eV)  moments (μB)
lowest order  96     14.231               Cm           -118858.50369  1.237     F |m| 0.00 to 0.13 Cr +1.07,+1.07,-1.07,-1.07



Our DFT code, the lowest of the runs with spin–orbit coupling, polymorph F2. Fully relativistic potentials give this energy a zero of its own.
r²SCAN+U gives a shell that isn't half full too little orbital moment, in an f shell by several times, so its orbital and total moments here are unreliable
Magnetization: |M| = 0.0000 μB,  M = (+0.0000, -0.0000, -0.0000) μB
E sigma→0 (E₀):  -118829.465034 eV
--- Hubbard shell moments (per corrected site; Tr N in electrons; μ in μ_B) ---
  shell 0 (Cr): Tr N=3.8295  μ_S=(+0.0011, -1.3148, -0.0290)  μ_L=(-0.0000, +0.0278, +0.0033)  μ=(+0.0010, -1.2870, -0.0257)
  shell 1 (Cr): Tr N=3.8261  μ_S=(+0.0011, -1.3126, -0.0288)  μ_L=(-0.0000, +0.0286, -0.0022)  μ=(+0.0010, -1.2840, -0.0310)
  shell 2 (Cr): Tr N=3.8295  μ_S=(-0.0011, +1.3148, +0.0290)  μ_L=(+0.0000, -0.0278, -0.0033)  μ=(-0.0010, +1.2870, +0.0257)
  shell 3 (Cr): Tr N=3.8261  μ_S=(-0.0011, +1.3126, +0.0288)  μ_L=(+0.0000, -0.0286, +0.0022)  μ=(-0.0010, +1.2840, +0.0310)

Our DFT code, high-frequency dielectric tensor by linear response in HSE06, polymorph F2, and the hybrid's share of exact exchange
  2.243   -0.000   -0.002
 -0.000    2.107   -0.016
 -0.002   -0.016    2.169
3 / trace = 3 / 6.519 = 0.46

On the structure relaxed in r2SCAN+EpsX+D4, polymorph F2 (96 atoms, Cm, 14.02 Å³ an atom). The gaps are between the points of a coarse k-mesh, and so are upper limits
method and order                E (eV)         gap (eV)  net moment (μB)  moments (μB)
r2SCAN+EpsX+D4, lowest order    -118754.93134  6.974     0.0              Cr +0.85,+0.85,-0.85,-0.85
r2SCAN+EpsX+D4, parallel spins  -118754.93025  6.952     4.0              Cr +0.85,+0.85,+0.85,+0.85
HSE06+D4, lowest order          -118638.26526  3.272     0.0              Cr +0.79,+0.79,-0.79,-0.79

The lowest order's own cell after that relaxation, and its moments over 0.3 μB, polymorph F2
a =   0.0026  10.6485  -0.0304  (Å; length 10.649)
b = -10.6951   0.0024  -0.0015  (Å; length 10.695)
c =  -2.6736   4.5419  11.8050  (Å; length 12.928)
element  fractional position   moment (μB)
Cr       0.4395 0.0499 0.7986  +0.85
Cr       0.4016 0.1453 0.4173  +0.85
Cr       0.4395 0.5499 0.7986  -0.85
Cr       0.4016 0.6453 0.4173  -0.85

### Limits

An order is the lowest only among the collinear ones that were tried, and on the one state of the open shells that they started from. Any temperature is for classical spins with fitted couplings. For an open f shell that isn't half filled, those leave out the shell's large anisotropy, and the temperature is no prediction.

## Thermal expansion and heat capacity of polymorph F2

The phonons here are calculated in the learned interatomic potential that was used for the structure search.

Polymorph F2 is an ensemble of orderings. The values are for ordering F2-9 (P1, 48 atoms) and ordering F2-1 (P1, 48 atoms), which stand for 74% and 26% of its weight at 300 K, each for itself and for any uncalculated orderings that are assigned to it. Its values are their averages with those weights, scaled to add up to one, at every temperature, and a spread is their weighted standard deviation. Each is a periodic ordering, so disorder within a crystal isn't included.

### Ordering F2-9

The ordering (P1, 48 atoms) was taken from DFT and relaxed again in the learned potential, since phonons need a structure at rest in the forces that are used. Its volume went from 13.681 to 14.038 Å³ per atom, a change of 2.6%, and the furthest that an atom moved within the cell was 0.176 Å. The conventional cell is then a = 5.364, b = 10.433 and c = 13.085 Å, with α = 70.5°, β = 78.2° and γ = 90.0°.

The force constants come from moving each of the 48 atoms of the primitive cell by ±0.02 Å along three axes, in a supercell of 3120 atoms whose shortest repeat is 37.0 Å. On a mesh of 12×6×4 wave vectors, which avoids Γ, the frequencies reach 28.41 THz and average 10.26 THz. As interpolated, the lowest is imaginary, at 0.23i THz, and the 0.04% of the modes that are imaginary or under 0.1 THz are left out of every sum.

The softest interpolated modes were calculated again in supercells that hold their wave vectors, which are given in the conventional cell's reciprocal axes.

| q | Atoms in the supercell | Lowest mode as interpolated (THz) | Calculated directly (THz) |
| --- | --- | --- | --- |
| (−1/18, 2/9, 7/18) | 864 | 0.23i | 0.18 |
| (0, 1/2, 0) | 96 | 0.18i | 0.18i |
| (0, 1/3, −1/3) | 144 | 0.24i | 0.19 |

### Ordering F2-1

The ordering (P1, 48 atoms) was taken from DFT and relaxed again in the learned potential, since phonons need a structure at rest in the forces that are used. Its volume went from 13.714 to 14.056 Å³ per atom, a change of 2.5%, and the furthest that an atom moved within the cell was 0.113 Å. The conventional cell is then a = 5.367, b = 10.630 and c = 12.937 Å, with α = 69.6°, β = 78.0° and γ = 90.0°.

The force constants come from moving each of the 48 atoms of the primitive cell by ±0.02 Å along three axes, in a supercell of 3120 atoms whose shortest repeat is 36.4 Å. On a mesh of 12×6×6 wave vectors, which avoids Γ, the frequencies reach 28.46 THz and average 10.27 THz. As interpolated, the lowest is imaginary, at 0.20i THz, and the 0.03% of the modes that are imaginary or under 0.1 THz are left out of every sum.

The softest interpolated modes were calculated again in supercells that hold their wave vectors, which are given in the conventional cell's reciprocal axes.

| q | Atoms in the supercell | Lowest mode as interpolated (THz) | Calculated directly (THz) |
| --- | --- | --- | --- |
| (−1/20, −1/10, 1/10) | 960 | 0.20i | 0.18 |
| (0, 3/8, −1/4) | 384 | 0.20i | 0.24 |

The harmonic modes give the following.

| T (K) | Heat capacity at a fixed cell (J/(K mol of atoms)) | Vibrational entropy (J/(K mol of atoms)) |
| --- | --- | --- |
| 50 | 4.91 | 3.57 |
| 100 | 9.79 | 8.53 |
| 150 | 13.39 | 13.22 |
| 200 | 15.95 | 17.44 |
| 250 | 17.86 | 21.22 |
| 300 | 19.29 | 24.61 |
| 350 | 20.37 | 27.66 |
| 400 | 21.19 | 30.44 |
| 450 | 21.82 | 32.97 |
| 500 | 22.32 | 35.30 |
| 600 | 23.02 | 39.44 |
| 700 | 23.48 | 43.02 |
| 800 | 23.80 | 46.18 |
| 900 | 24.02 | 49.00 |
| 1000 | 24.19 | 51.54 |

As a test, six supercells were drawn from the harmonic phonons' own distribution of displacements, with zero-point motion. This is the rms force that the harmonic constants miss in them, as a share of the whole, at the first of 100, 300 and 600 K where it passes 40%. The test's supercell is smaller than the phonons', and has harmonic constants of its own. A large share need not shift an element's mean frequency much.

| T (K) | All atoms of ordering F2-9 | F | V | Cr | Ge |
| --- | --- | --- | --- | --- | --- |
| 300 | 43% | 50% | 31% | 32% | 23% |

| T (K) | All atoms of ordering F2-1 | F | V | Cr | Ge |
| --- | --- | --- | --- | --- | --- |
| 300 | 41% | 49% | 29% | 26% | 27% |

Ordering F2-9's thermal expansion couldn't be calculated. To first order, warming to 300 K would strain it by 1.5% in the mean and 7.7% along one direction, and that theory is used only up to 1.7% and 3%. On the 12×6×4 mesh that gives the expansion, which can miss softer modes between its points, its lowest interpolated branch reaches 0.23i THz, and so soft a branch can make the strains from warming far too large. Ordering F2-1's thermal expansion couldn't be calculated. To first order, warming to 300 K would strain it by 1.5% in the mean and 6.2% along one direction, and that theory is used only up to 1.7% and 3%. On the 12×6×6 mesh that gives the expansion, which can miss softer modes between its points, its lowest interpolated branch reaches 0.20i THz, and so soft a branch can make the strains from warming far too large. With the force constants interpolated between the supercell's own wave vectors, ordering F2-9 has imaginary modes down to 0.24i THz, which are left out of any sum that meets them. At q = (0, 1/2, 0) in the conventional cell's reciprocal axes, interpolation gives 0.18i THz, and a supercell that holds that wave vector gives 0.18i THz. So the potential has a weak instability there, and values that hang on the lowest modes are unsure. The potential has no spins, so magnetic order, its heat capacity and its coupling to the lattice are left out. With the force constants interpolated between the supercell's own wave vectors, ordering F2-1 has imaginary modes down to 0.20i THz, which are left out of any sum that meets them. At q = (−1/20, −1/10, 1/10) in the conventional cell's reciprocal axes, interpolation gives 0.20i THz, and a supercell that holds that wave vector gives 0.18 THz. So that mode is an artefact of the interpolation. In ordering F2-9 43% of the rms force at 300 K isn't harmonic, so its values at that temperature and above are rough. In ordering F2-1 41% of the rms force at 300 K isn't harmonic, so its values at that temperature and above are rough. No separate long-range electric term is added to the phonons, so the splitting of longitudinal from transverse optical modes is missing at Γ and rough near it. Values above room temperature assume that the phase survives.

## Inelastic neutron scattering of polymorph F2

The phonons here are calculated in the learned interatomic potential that was used for the structure search.

A neutron that creates a phonon loses that phonon's energy, so the scattering at each momentum transfer Q maps the spectrum. For one mode of angular frequency ω and eigenvector e, the strength is |Σ b·exp(−Q·U·Q/2)·(Q·e)/√m|²·(n + 1)·ħ/(2ω). Σ runs over the primitive cell's N atoms, b is the natural element's coherent scattering length in pymatgen's table, U the atom's mean square displacement, m its mass and n the mode's occupation. The dynamical matrix is taken at Q with the atoms' positions in its phases, so e already holds the phase factor through which the atoms interfere. S(Q, E) is the sum of the strengths in an energy bin, averaged over the directions of Q, and divided by N and by the bin's width. Modes under 0.1 THz are left out.

Polymorph F2 is an ensemble of orderings. This covers ordering F2-9 (P1, 48 atoms) and ordering F2-1 (P1, 48 atoms), which stand for 74% and 26% of its weight at 300 K, each for itself and for any uncalculated orderings that are assigned to it.

### Ordering F2-9

The phonons are the learned potential's, from a supercell of 3120 atoms. In each of 40 shells of Q, 0.25 1/Å thick, 100 vectors were drawn at random. The table gives S(Q, E) in thousandths of fm² per meV and atom, averaged over ranges of Q in 1/Å. Empty rows are skipped. Below the optical modes the scattering comes from few of the vectors, and is the least sure. Warming fills the low modes, but its thermal factor also weakens every one-phonon line, so the warm spectrum can lie under the cold one at high energies.

| Energy (meV) | 20 K, Q 0 to 2 | 20 K, Q 2 to 4 | 20 K, Q 4 to 6 | 20 K, Q 6 to 8 | 20 K, Q 8 to 10 | 300 K, Q 2 to 10 |
| --- | --- | --- | --- | --- | --- | --- |
| 0.0 to 2.6 | 7.2 | 73.9 | 199.2 | 292.0 | 390.3 | 538.4 |
| 2.6 to 5.2 | 12.0 | 111.9 | 284.5 | 386.4 | 508.0 | 353.7 |
| 5.2 to 7.8 | 9.0 | 83.4 | 205.0 | 302.2 | 383.3 | 209.0 |
| 7.8 to 10.4 | 4.1 | 57.8 | 135.7 | 200.0 | 259.1 | 115.5 |
| 10.4 to 13.0 | 2.5 | 35.0 | 83.0 | 126.7 | 161.6 | 57.0 |
| 13.0 to 15.6 | 1.0 | 18.0 | 39.9 | 61.7 | 80.4 | 27.0 |
| 15.6 to 18.2 | 1.8 | 24.9 | 54.7 | 84.1 | 110.7 | 31.6 |
| 18.2 to 20.8 | 2.2 | 24.2 | 56.0 | 91.3 | 122.4 | 34.3 |
| 20.8 to 23.4 | 2.1 | 25.4 | 58.7 | 97.6 | 132.0 | 31.7 |
| 23.4 to 26.0 | 1.7 | 18.3 | 45.1 | 74.7 | 103.0 | 24.4 |
| 26.0 to 28.6 | 1.4 | 12.4 | 30.9 | 50.2 | 71.0 | 16.1 |
| 28.6 to 31.2 | 1.6 | 12.4 | 30.6 | 49.2 | 69.8 | 13.9 |
| 31.2 to 33.8 | 1.0 | 8.2 | 20.6 | 34.8 | 45.7 | 8.8 |
| 33.8 to 36.4 | 2.5 | 13.4 | 35.3 | 56.2 | 73.3 | 14.3 |
| 36.4 to 39.0 | 3.8 | 15.1 | 39.7 | 65.2 | 87.6 | 12.3 |
| 39.0 to 41.6 | 2.1 | 6.4 | 17.2 | 29.9 | 41.7 | 7.2 |
| 41.6 to 44.2 | 1.2 | 6.1 | 15.4 | 28.4 | 39.2 | 6.7 |
| 44.2 to 46.8 | 0.7 | 3.9 | 10.2 | 18.4 | 24.3 | 5.1 |
| 46.8 to 49.4 | 2.4 | 8.0 | 22.1 | 39.8 | 54.0 | 9.8 |
| 49.4 to 52.0 | 0.5 | 1.9 | 4.9 | 9.5 | 12.2 | 1.8 |
| 52.0 to 54.6 | 0.4 | 2.5 | 6.4 | 12.0 | 17.2 | 3.1 |
| 54.6 to 57.2 | 0.2 | 1.7 | 5.3 | 9.3 | 13.2 | 2.2 |
| 57.2 to 59.8 | 0.2 | 1.9 | 4.3 | 8.8 | 11.1 | 2.1 |
| 59.8 to 62.4 | 0.1 | 1.1 | 2.8 | 4.6 | 5.4 | 1.1 |
| 62.4 to 65.0 | 0.5 | 2.5 | 6.2 | 10.3 | 15.1 | 2.7 |
| 65.0 to 67.6 | 0.6 | 3.2 | 7.9 | 13.3 | 19.7 | 3.9 |
| 67.6 to 70.2 | 0.4 | 2.4 | 5.9 | 9.8 | 14.8 | 3.0 |
| 70.2 to 72.8 | 0.0 | 0.1 | 0.2 | 0.5 | 0.6 | 0.1 |
| 83.2 to 85.8 | 0.8 | 2.9 | 7.4 | 13.9 | 19.1 | 2.7 |
| 85.8 to 88.4 | 1.1 | 3.3 | 8.7 | 16.2 | 22.4 | 3.4 |
| 88.4 to 91.0 | 0.2 | 0.5 | 1.8 | 2.8 | 4.1 | 0.6 |
| 91.0 to 93.6 | 0.1 | 0.8 | 1.7 | 3.0 | 3.9 | 0.5 |
| 93.6 to 96.2 | 0.2 | 1.4 | 2.9 | 5.5 | 7.5 | 1.0 |
| 96.2 to 98.8 | 0.6 | 4.5 | 10.1 | 18.2 | 24.2 | 3.6 |
| 98.8 to 101.4 | 0.4 | 2.5 | 5.8 | 10.1 | 13.6 | 2.0 |
| 101.4 to 104.0 | 0.3 | 2.1 | 4.7 | 8.5 | 11.0 | 1.6 |
| 104.0 to 106.6 | 0.2 | 1.1 | 2.6 | 4.6 | 6.6 | 0.9 |
| 106.6 to 109.2 | 0.0 | 0.0 | 0.0 | 0.1 | 0.1 | 0.0 |
| 117.0 to 119.6 | 0.1 | 1.0 | 0.9 | 2.0 | 1.8 | 0.1 |

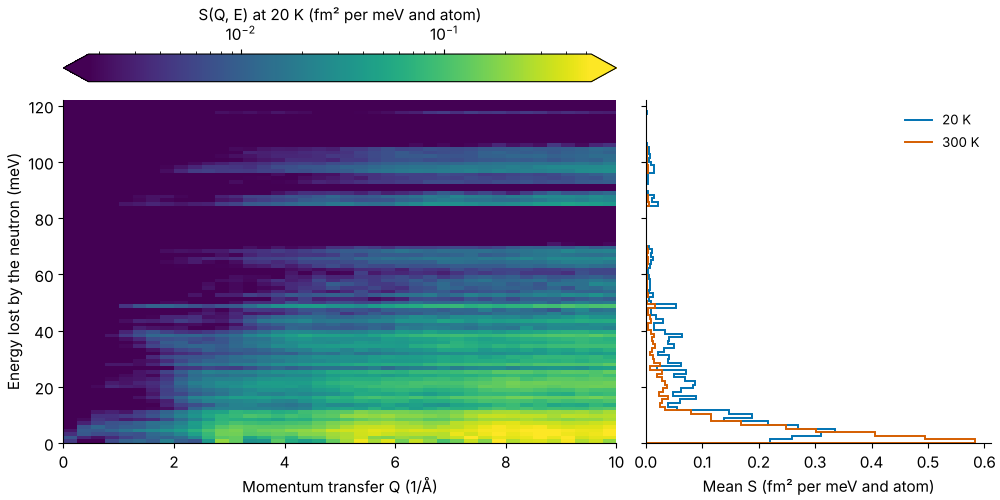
The coherent one-phonon scattering by a powder of ordering F2-9 at 20 K (left, on a logarithmic scale), and its mean over Q from 2 to 10 1/Å at two temperatures (right). The speckle comes from sampling 100 vectors in each shell of Q.

These are the peaks of the mean spectrum at 20 K. A peak is a bin, 1.30 meV wide, that stands over three combined standard errors above the dip between it and any higher one. The search starts after the first bin that lies wholly above 0.1 THz, and at most the ten highest are listed.

| Energy (meV) | THz | S (fm² per meV and atom) | Standard error of S over ten batches of directions |
| --- | --- | --- | --- |
| 4.6 | 1.10 | 0.3344 | ±0.0021 |
| 9.8 | 2.36 | 0.1880 | ±0.0026 |
| 16.3 | 3.93 | 0.0884 | ±0.0010 |
| 21.5 | 5.19 | 0.0866 | ±0.0011 |
| 25.4 | 6.13 | 0.0704 | ±0.0012 |
| 28.0 | 6.76 | 0.0625 | ±0.0012 |
| 34.5 | 8.33 | 0.0499 | ±0.0007 |
| 38.4 | 9.27 | 0.0634 | ±0.0004 |
| 43.6 | 10.53 | 0.0297 | ±0.0005 |
| 48.8 | 11.79 | 0.0527 | ±0.0008 |

### Ordering F2-1

The phonons are the learned potential's, from a supercell of 3120 atoms. In each of 40 shells of Q, 0.25 1/Å thick, 100 vectors were drawn at random. The table gives S(Q, E) in thousandths of fm² per meV and atom, averaged over ranges of Q in 1/Å. Empty rows are skipped. Below the optical modes the scattering comes from few of the vectors, and is the least sure. Warming fills the low modes, but its thermal factor also weakens every one-phonon line, so the warm spectrum can lie under the cold one at high energies.

| Energy (meV) | 20 K, Q 0 to 2 | 20 K, Q 2 to 4 | 20 K, Q 4 to 6 | 20 K, Q 6 to 8 | 20 K, Q 8 to 10 | 300 K, Q 2 to 10 |
| --- | --- | --- | --- | --- | --- | --- |
| 0.0 to 2.6 | 6.2 | 70.6 | 186.2 | 301.2 | 429.6 | 601.1 |
| 2.6 to 5.2 | 7.6 | 91.8 | 224.2 | 327.2 | 462.5 | 377.5 |
| 5.2 to 7.8 | 12.4 | 102.2 | 256.4 | 356.3 | 455.3 | 244.3 |
| 7.8 to 10.4 | 4.0 | 57.4 | 134.5 | 206.1 | 261.5 | 124.1 |
| 10.4 to 13.0 | 2.4 | 34.7 | 82.8 | 129.0 | 162.1 | 63.5 |
| 13.0 to 15.6 | 1.0 | 18.5 | 41.0 | 62.9 | 85.0 | 29.7 |
| 15.6 to 18.2 | 1.8 | 25.3 | 55.9 | 84.7 | 114.0 | 34.5 |
| 18.2 to 20.8 | 2.3 | 24.8 | 58.5 | 96.5 | 130.0 | 37.3 |
| 20.8 to 23.4 | 2.0 | 21.9 | 51.6 | 86.3 | 118.9 | 31.4 |
| 23.4 to 26.0 | 1.9 | 21.4 | 50.7 | 86.1 | 119.1 | 30.1 |
| 26.0 to 28.6 | 1.0 | 9.8 | 23.6 | 39.8 | 56.4 | 13.7 |
| 28.6 to 31.3 | 1.6 | 13.9 | 34.3 | 54.8 | 75.4 | 17.2 |
| 31.3 to 33.9 | 1.3 | 9.6 | 24.7 | 41.1 | 55.1 | 11.2 |
| 33.9 to 36.5 | 2.5 | 13.2 | 35.4 | 55.8 | 73.8 | 15.4 |
| 36.5 to 39.1 | 3.8 | 14.3 | 38.0 | 63.7 | 86.0 | 12.9 |
| 39.1 to 41.7 | 2.4 | 8.3 | 21.3 | 36.0 | 51.0 | 9.0 |
| 41.7 to 44.3 | 0.8 | 3.5 | 10.1 | 19.4 | 26.7 | 5.4 |
| 44.3 to 46.9 | 0.7 | 4.3 | 10.5 | 20.1 | 26.6 | 5.9 |
| 46.9 to 49.5 | 2.2 | 7.5 | 21.7 | 37.9 | 51.3 | 10.3 |
| 49.5 to 52.1 | 0.6 | 2.3 | 5.8 | 11.3 | 15.5 | 2.6 |
| 52.1 to 54.7 | 0.5 | 3.1 | 8.1 | 15.6 | 21.6 | 4.0 |
| 54.7 to 57.3 | 0.2 | 1.5 | 4.4 | 7.9 | 10.9 | 2.0 |
| 57.3 to 59.9 | 0.2 | 1.7 | 4.5 | 8.1 | 11.5 | 2.2 |
| 59.9 to 62.5 | 0.2 | 1.7 | 3.9 | 7.0 | 9.4 | 1.7 |
| 62.5 to 65.1 | 0.2 | 1.0 | 2.6 | 4.6 | 6.0 | 1.4 |
| 65.1 to 67.7 | 0.6 | 4.0 | 9.7 | 16.5 | 24.6 | 5.4 |
| 67.7 to 70.3 | 0.5 | 2.4 | 6.2 | 10.0 | 15.3 | 3.4 |
| 70.3 to 72.9 | 0.0 | 0.0 | 0.0 | 0.0 | 0.0 | 0.0 |
| 83.3 to 85.9 | 0.8 | 2.8 | 7.2 | 13.0 | 18.6 | 2.9 |
| 85.9 to 88.5 | 1.2 | 3.8 | 10.2 | 19.1 | 26.2 | 4.1 |
| 88.5 to 91.1 | 0.1 | 0.2 | 0.6 | 1.1 | 1.5 | 0.2 |
| 93.8 to 96.4 | 0.4 | 3.2 | 7.2 | 12.9 | 16.9 | 2.5 |
| 96.4 to 99.0 | 0.5 | 3.5 | 7.4 | 14.2 | 18.9 | 3.0 |
| 99.0 to 101.6 | 0.4 | 2.5 | 6.1 | 10.1 | 14.0 | 2.1 |
| 101.6 to 104.2 | 0.3 | 2.0 | 4.6 | 8.3 | 10.8 | 1.7 |
| 104.2 to 106.8 | 0.2 | 1.1 | 2.6 | 4.8 | 7.1 | 1.0 |
| 106.8 to 109.4 | 0.0 | 0.0 | 0.0 | 0.0 | 0.0 | 0.0 |
| 117.2 to 119.8 | 0.1 | 1.0 | 1.0 | 2.2 | 2.0 | 0.1 |

These are the peaks of the mean spectrum at 20 K. A peak is a bin, 1.30 meV wide, that stands over three combined standard errors above the dip between it and any higher one. The search starts after the first bin that lies wholly above 0.1 THz, and at most the ten highest are listed.

| Energy (meV) | THz | S (fm² per meV and atom) | Standard error of S over ten batches of directions |
| --- | --- | --- | --- |
| 3.3 | 0.79 | 0.3119 | ±0.0066 |
| 5.9 | 1.42 | 0.3456 | ±0.0027 |
| 9.8 | 2.36 | 0.1870 | ±0.0022 |
| 16.3 | 3.94 | 0.0883 | ±0.0006 |
| 20.2 | 4.88 | 0.0929 | ±0.0008 |
| 25.4 | 6.14 | 0.0748 | ±0.0017 |
| 28.0 | 6.77 | 0.0493 | ±0.0008 |
| 34.5 | 8.34 | 0.0508 | ±0.0008 |
| 38.4 | 9.29 | 0.0679 | ±0.0005 |
| 48.8 | 11.81 | 0.0480 | ±0.0008 |

### Limits

As a test, six supercells were drawn from the harmonic phonons' own distribution of displacements, with zero-point motion. This is the rms force that the harmonic constants miss in them, as a share of the whole, at the first of 100, 300 and 600 K where it passes 40%. The test's supercell is smaller than the phonons', and has harmonic constants of its own. A large share need not shift an element's mean frequency much.

| T (K) | All atoms of ordering F2-9 | F | V | Cr | Ge |
| --- | --- | --- | --- | --- | --- |
| 300 | 43% | 50% | 31% | 32% | 23% |

| T (K) | All atoms of ordering F2-1 | F | V | Cr | Ge |
| --- | --- | --- | --- | --- | --- |
| 300 | 41% | 49% | 29% | 26% | 27% |

The bars cover the sampling alone. Incoherent scattering, absorption, scattering by several phonons and the modes' widths are left out, as is which Q and E an instrument can reach. With the force constants interpolated between the supercell's own wave vectors, ordering F2-9 has imaginary modes down to 0.24i THz, which are left out of any sum that meets them. At q = (0, 1/2, 0) in the conventional cell's reciprocal axes, interpolation gives 0.18i THz, and a supercell that holds that wave vector gives 0.18i THz. So the potential has a weak instability there, and values that hang on the lowest modes are unsure. With the force constants interpolated between the supercell's own wave vectors, ordering F2-1 has imaginary modes down to 0.20i THz, which are left out of any sum that meets them. At q = (−1/20, −1/10, 1/10) in the conventional cell's reciprocal axes, interpolation gives 0.20i THz, and a supercell that holds that wave vector gives 0.18 THz. So that mode is an artefact of the interpolation. In ordering F2-9 43% of the rms force at 300 K isn't harmonic, so its values at that temperature and above are rough. In ordering F2-1 41% of the rms force at 300 K isn't harmonic, so its values at that temperature and above are rough. No separate long-range electric term is added to the phonons, so the splitting of longitudinal from transverse optical modes is missing at Γ and rough near it. The potential has no spins, and magnetic scattering is left out.

## Powder patterns and thermal motion of polymorph F2

DFT here is VASP in r²SCAN+rVV10.

The phonons here are calculated in the learned interatomic potential that was used for the structure search.

A powder pattern is how a laboratory would recognise the phase. The lines' places follow from the cell by Bragg's law, λ = 2d sin θ, and their strengths from the structure factor F = Σ f·exp(−2π² g·U·g)·exp(2πi g·r), summed over the atoms. Here g is the reciprocal vector of length 1/d, r an atom's place, U its tensor of mean square displacements, and f its scattering strength. For X-rays f starts at the atomic number and falls with sin θ/λ, and for neutrons it's a fixed length, which doesn't grow with the atomic number. Both come from standard tables for neutral, natural atoms. The wavelength is set to λ = 1.5406 Å (copper Kα₁) throughout.

Polymorph F2 is an ensemble of orderings. Patterns were simulated for ordering F2-9 (P1, 48 atoms) and ordering F2-1 (P1, 48 atoms), which stand for 74% and 26% of its weight at 300 K, each for itself and for any uncalculated orderings that are assigned to it. The drawn pattern is their sum with those weights. Each is a periodic ordering, so disorder within a crystal isn't included.

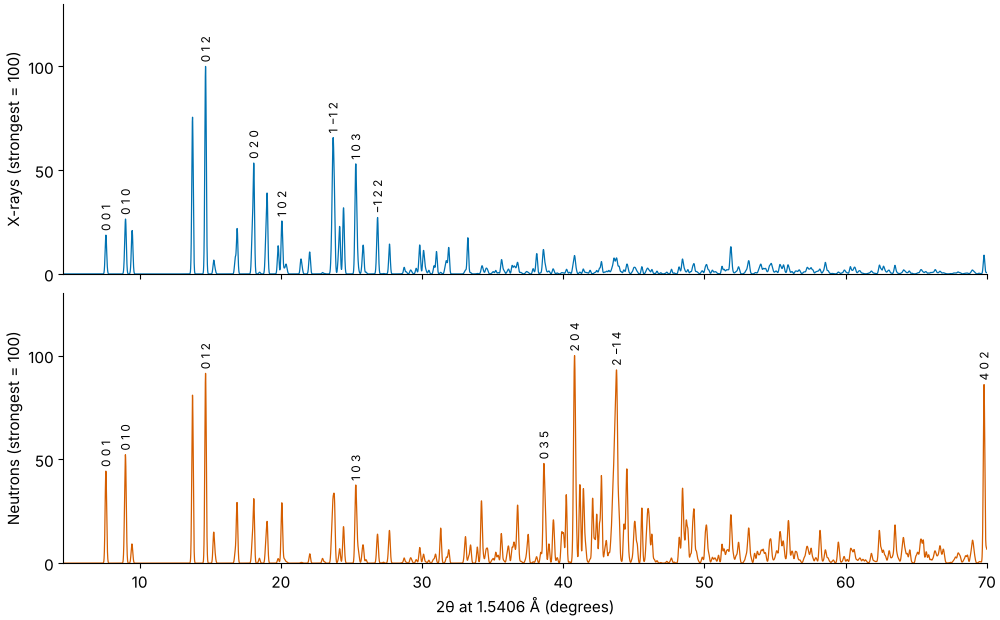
The calculated powder pattern of ordering F2-9 and ordering F2-1, added by their weights as separate crystallites, for X-rays (top) and neutrons (bottom). Lines are given a full width of 0.12°, and some strong peaks are labelled, in the conventional cell of ordering F2-9, by the reflection that adds the most at their top.

### Ordering F2-9

DFT's static cell, in P1, has a = 5.385, b = 10.501 and c = 12.726 Å, with α = 69.5°, β = 77.9° and γ = 90.0°. No thermal expansion could be calculated for it, so that cell is used, and a warm sample's lines would shift.

#### Thermal motion

An atom of mass m has U = Σ E·e·e*/(m·ω²), averaged over the mesh's wave vectors and summed over the branches, where E is a mode's energy with its zero-point part and e the atom's part of its eigenvector. These come from the learned potential's harmonic phonons, on a mesh of 12×6×4. A finite mesh misses a little of the longest waves' motion. At 300 K the distinct sites have the following, in Å², with B = 8π²U for the mean.

| Element and Wyckoff letter | x | y | z | Least U | Middle | Greatest | Mean U | B |
| --- | --- | --- | --- | --- | --- | --- | --- | --- |
| F a | 0.7461 | 0.1173 | 0.9700 | 0.0340 | 0.0436 | 0.0703 | 0.0493 | 3.89 |
| F a | 0.2254 | 0.4877 | 0.0590 | 0.0187 | 0.0315 | 0.0358 | 0.0286 | 2.26 |
| F a | 0.7167 | 0.4889 | 0.0577 | 0.0176 | 0.0315 | 0.0369 | 0.0287 | 2.26 |
| F a | 0.2857 | 0.1192 | 0.9678 | 0.0342 | 0.0425 | 0.0729 | 0.0498 | 3.93 |
| F a | 0.4882 | 0.8950 | 0.0168 | 0.0249 | 0.0484 | 0.0521 | 0.0418 | 3.30 |
| F a | 0.5342 | 0.6930 | 0.9293 | 0.0232 | 0.0256 | 0.0421 | 0.0303 | 2.39 |
| F a | 0.7082 | 0.3299 | 0.5874 | 0.0223 | 0.0311 | 0.0386 | 0.0307 | 2.42 |
| F a | 0.3606 | 0.3921 | 0.2833 | 0.0212 | 0.0279 | 0.0969 | 0.0487 | 3.84 |
| F a | 0.5371 | 0.5211 | 0.3942 | 0.0264 | 0.0484 | 0.0819 | 0.0522 | 4.12 |
| F a | 0.9130 | 0.1080 | 0.6676 | 0.0185 | 0.0329 | 0.0430 | 0.0315 | 2.48 |
| F a | 0.7404 | 0.0365 | 0.5233 | 0.0251 | 0.0307 | 0.0604 | 0.0388 | 3.06 |
| F a | 0.0681 | 0.5198 | 0.3932 | 0.0265 | 0.0496 | 0.0809 | 0.0523 | 4.13 |
| F a | 0.0164 | 0.6962 | 0.9712 | 0.0217 | 0.0286 | 0.0635 | 0.0379 | 2.99 |
| F a | 0.2267 | 0.0057 | 0.5554 | 0.0260 | 0.0383 | 0.0590 | 0.0411 | 3.25 |
| F a | 0.1570 | 0.6631 | 0.1596 | 0.0214 | 0.0472 | 0.0481 | 0.0389 | 3.07 |
| F a | 0.9036 | 0.8434 | 0.7284 | 0.0255 | 0.0588 | 0.1034 | 0.0625 | 4.94 |
| F a | 0.8831 | 0.4374 | 0.2292 | 0.0210 | 0.0248 | 0.0497 | 0.0318 | 2.51 |
| F a | 0.3741 | 0.8431 | 0.7300 | 0.0260 | 0.0582 | 0.1034 | 0.0625 | 4.94 |
| F a | 0.6861 | 0.6660 | 0.1573 | 0.0231 | 0.0456 | 0.0488 | 0.0392 | 3.09 |
| F a | 0.4266 | 0.1073 | 0.6687 | 0.0190 | 0.0320 | 0.0433 | 0.0314 | 2.48 |
| F a | 0.8239 | 0.5557 | 0.8324 | 0.0175 | 0.0304 | 0.0380 | 0.0286 | 2.26 |
| F a | 0.1586 | 0.9241 | 0.1655 | 0.0344 | 0.0357 | 0.0816 | 0.0506 | 3.99 |
| F a | 0.6696 | 0.9237 | 0.1663 | 0.0342 | 0.0355 | 0.0802 | 0.0500 | 3.95 |
| F a | 0.1634 | 0.5730 | 0.6695 | 0.0260 | 0.0303 | 0.0759 | 0.0441 | 3.48 |
| F a | 0.5167 | 0.3524 | 0.9650 | 0.0226 | 0.0235 | 0.0453 | 0.0305 | 2.41 |
| F a | 0.4226 | 0.1209 | 0.1483 | 0.0258 | 0.0559 | 0.0564 | 0.0460 | 3.63 |
| F a | 0.7015 | 0.5806 | 0.5864 | 0.0939 | 0.1088 | 0.1573 | 0.1200 | 9.47 |
| F a | 0.7036 | 0.7168 | 0.5808 | 0.1020 | 0.1717 | 0.2140 | 0.1626 | 12.84 |
| F a | 0.0241 | 0.2572 | 0.4457 | 0.0184 | 0.0276 | 0.0549 | 0.0336 | 2.66 |
| F a | 0.2183 | 0.3532 | 0.5645 | 0.0238 | 0.0260 | 0.0559 | 0.0352 | 2.78 |
| F a | 0.0858 | 0.9813 | 0.8320 | 0.0273 | 0.0394 | 0.0866 | 0.0511 | 4.04 |
| F a | 0.5318 | 0.2572 | 0.4465 | 0.0175 | 0.0287 | 0.0549 | 0.0337 | 2.66 |
| F a | 0.9067 | 0.1145 | 0.1851 | 0.0356 | 0.0601 | 0.1298 | 0.0752 | 5.94 |
| F a | 0.3376 | 0.5556 | 0.8332 | 0.0166 | 0.0307 | 0.0384 | 0.0286 | 2.25 |
| F a | 0.0557 | 0.9568 | 0.3613 | 0.0318 | 0.0534 | 0.1829 | 0.0894 | 7.06 |
| F a | 0.0283 | 0.3570 | 0.9395 | 0.0213 | 0.0317 | 0.0324 | 0.0285 | 2.25 |
| F a | 0.8355 | 0.7681 | 0.3229 | 0.0396 | 0.0511 | 0.1054 | 0.0653 | 5.16 |
| F a | 0.8850 | 0.3472 | 0.7647 | 0.0202 | 0.0447 | 0.0793 | 0.0481 | 3.80 |
| F a | 0.5810 | 0.9597 | 0.3600 | 0.0324 | 0.0515 | 0.1834 | 0.0891 | 7.04 |
| F a | 0.3449 | 0.3470 | 0.7649 | 0.0218 | 0.0430 | 0.0796 | 0.0481 | 3.80 |
| V a | 0.1521 | 0.9566 | 0.7028 | 0.0215 | 0.0288 | 0.0517 | 0.0340 | 2.68 |
| V a | 0.9434 | 0.5893 | 0.1135 | 0.0170 | 0.0218 | 0.0283 | 0.0224 | 1.77 |
| V a | 0.8609 | 0.9448 | 0.2755 | 0.0316 | 0.0362 | 0.0778 | 0.0485 | 3.83 |
| V a | 0.2924 | 0.4063 | 0.4168 | 0.0185 | 0.0218 | 0.0549 | 0.0317 | 2.50 |
| Cr a | 0.4688 | 0.0315 | 0.0591 | 0.0239 | 0.0331 | 0.0373 | 0.0314 | 2.48 |
| Cr a | 0.0996 | 0.4383 | 0.7956 | 0.0168 | 0.0227 | 0.0433 | 0.0276 | 2.18 |
| Ge a | 0.7237 | 0.1819 | 0.5572 | 0.0136 | 0.0245 | 0.0361 | 0.0247 | 1.95 |
| Ge a | 0.5260 | 0.5234 | 0.9448 | 0.0127 | 0.0225 | 0.0263 | 0.0205 | 1.62 |

| T (K) | Mean U of F | Mean U of V | Mean U of Cr | Mean U of Ge |
| --- | --- | --- | --- | --- |
| 0 | 0.0059 | 0.0026 | 0.0024 | 0.0018 |
| 100 | 0.0180 | 0.0119 | 0.0103 | 0.0079 |
| 200 | 0.0336 | 0.0230 | 0.0199 | 0.0152 |
| 300 | 0.0497 | 0.0342 | 0.0295 | 0.0226 |
| 400 | 0.0658 | 0.0454 | 0.0392 | 0.0301 |
| 600 | 0.0983 | 0.0680 | 0.0587 | 0.0450 |
| 900 | 0.1472 | 0.1019 | 0.0879 | 0.0674 |

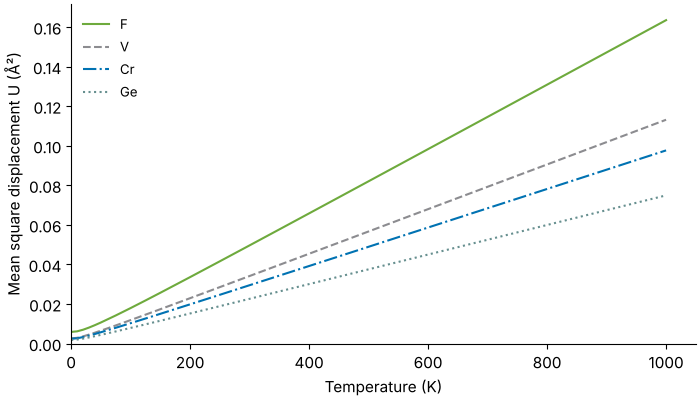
The harmonic mean square displacement along one direction in ordering F2-9, averaged over directions and over each element's atoms. What remains at 0 K is zero-point motion.

#### The strongest X-ray line, worked through

For 0 1 2, d = 6.0351 Å, so 2θ = 14.67° and sin θ/λ = 0.0828 per Å. Each element's sum is over its atoms in the calculated cell of 48, and holds their phases and thermal factors.

| Element | f (electrons) | Sum, real part | Imaginary part |
| --- | --- | --- | --- |
| F | 8.51 | −0.026 | 4.861 |
| V | 21.11 | −1.149 | 0.844 |
| Cr | 22.37 | 1.551 | 0.975 |
| Ge | 30.22 | −1.125 | 1.458 |

Adding f times each sum gives |F| = 127.3 electrons. The line's strength is |F|² times the number of equivalent reflections, 2, times the Lorentz and polarisation factor (1 + cos²2θ)/(sin²θ·cos θ) = 119.8. Neutrons have the same form without the factor 1 + cos²2θ.

#### Lines

From 2θ = 3.1° to 70°, 370 distinct reflections reach 1% of the strongest for X-rays or for neutrons. These are the 150 strongest. Reflections that overlap are listed apart.

| h k l | d (Å) | 2θ (°) | Equivalents | X-ray F (electrons) | X-ray strength (strongest = 100) | Neutron F (fm) | Neutron strength (strongest = 100) |
| --- | --- | --- | --- | --- | --- | --- | --- |
| 0 0 1 | 11.6133 | 7.61 | 2 | 30.2 | 21.2 | 16.9 | 57.5 |
| 0 1 0 | 9.8012 | 9.02 | 2 | 42.0 | 29.1 | 19.7 | 55.8 |
| 0 1 1 | 9.3178 | 9.48 | 2 | 38.3 | 21.9 | 7.4 | 7.2 |
| 0 1 −1 | 6.4374 | 13.74 | 2 | 102.7 | 74.3 | 37.8 | 88.6 |
| 0 1 2 | 6.0351 | 14.67 | 2 | 127.3 | 100.0 | 42.8 | 100.0 |
| 0 0 2 | 5.8067 | 15.25 | 2 | 38.2 | 8.3 | 20.4 | 21.0 |
| 1 0 0 | 5.2478 | 16.88 | 2 | 13.8 | 0.9 | 15.1 | 9.4 |
| 1 0 1 | 5.2436 | 16.89 | 2 | 15.5 | 1.1 | 15.3 | 9.7 |
| 0 2 1 | 5.2385 | 16.91 | 2 | 75.8 | 26.5 | 22.8 | 21.5 |
| 0 2 0 | 4.9006 | 18.09 | 2 | 131.3 | 69.3 | 35.1 | 44.7 |
| 0 2 2 | 4.6589 | 19.03 | 2 | 116.0 | 48.7 | 29.0 | 27.6 |
| 1 1 0 | 4.4793 | 19.80 | 2 | 43.9 | 6.4 | 5.1 | 0.8 |
| 1 −1 1 | 4.4736 | 19.83 | 2 | 46.9 | 7.3 | 6.2 | 1.2 |
| 1 0 −1 | 4.4245 | 20.05 | 2 | 66.8 | 14.5 | 26.3 | 20.4 |
| 1 0 2 | 4.4170 | 20.09 | 2 | 65.9 | 14.1 | 25.8 | 19.6 |
| 0 1 3 | 4.1444 | 21.42 | 2 | 55.7 | 8.8 | 3.8 | 0.4 |
| 0 2 −1 | 4.0269 | 22.06 | 2 | 65.9 | 11.6 | 16.0 | 6.3 |
| 0 2 3 | 3.7654 | 23.61 | 2 | 74.3 | 12.8 | 23.6 | 12.0 |
| 1 1 −1 | 3.7551 | 23.67 | 2 | 110.3 | 28.0 | 22.4 | 10.8 |
| 1 −1 2 | 3.7487 | 23.72 | 2 | 108.8 | 27.1 | 22.1 | 10.4 |
| 1 2 1 | 3.7363 | 23.80 | 2 | 91.4 | 19.0 | 30.1 | 19.2 |
| 1 −2 0 | 3.7343 | 23.81 | 2 | 91.7 | 19.1 | 30.2 | 19.3 |
| −1 2 1 | 3.6793 | 24.17 | 2 | 80.4 | 14.2 | 15.5 | 5.0 |
| 1 2 2 | 3.6783 | 24.18 | 2 | 81.3 | 14.6 | 15.5 | 5.0 |
| −1 1 2 | 3.6427 | 24.42 | 2 | 89.9 | 17.4 | 22.9 | 10.6 |
| 1 1 3 | 3.6374 | 24.45 | 2 | 91.5 | 18.0 | 24.1 | 11.8 |
| 1 0 −2 | 3.5205 | 25.28 | 2 | 130.7 | 34.2 | 37.3 | 26.3 |
| 1 0 3 | 3.5142 | 25.32 | 2 | 131.9 | 34.7 | 37.0 | 25.8 |
| 0 3 1 | 3.4882 | 25.52 | 2 | 29.5 | 1.7 | 18.4 | 6.3 |
| 1 2 0 | 3.4464 | 25.83 | 2 | 64.3 | 7.9 | 15.5 | 4.4 |
| 1 −2 1 | 3.4425 | 25.86 | 2 | 65.4 | 8.2 | 15.8 | 4.5 |
| −1 2 2 | 3.3176 | 26.85 | 2 | 92.6 | 15.1 | 22.2 | 8.3 |
| 1 2 3 | 3.3147 | 26.88 | 2 | 92.6 | 15.1 | 21.6 | 7.9 |
| 0 2 −2 | 3.2187 | 27.69 | 2 | 92.0 | 14.0 | 31.3 | 15.6 |
| 1 2 −1 | 2.9938 | 29.82 | 2 | 73.4 | 7.6 | 18.3 | 4.6 |
| 1 −2 2 | 2.9896 | 29.86 | 2 | 74.4 | 7.8 | 19.2 | 5.1 |
| −1 1 3 | 2.9685 | 30.08 | 2 | 74.8 | 7.8 | 15.6 | 3.3 |
| 1 1 4 | 2.9641 | 30.13 | 2 | 73.4 | 7.4 | 16.1 | 3.5 |
| 1 3 1 | 2.8808 | 31.02 | 2 | 76.0 | 7.5 | 5.1 | 0.3 |
| 1 −3 0 | 2.8791 | 31.04 | 2 | 73.2 | 6.9 | 3.5 | 0.2 |
| −1 2 3 | 2.8551 | 31.30 | 2 | 18.3 | 0.4 | 27.9 | 9.8 |
| 1 2 4 | 2.8520 | 31.34 | 2 | 18.4 | 0.4 | 28.8 | 10.4 |
| −1 3 2 | 2.8041 | 31.89 | 2 | 82.7 | 8.4 | 19.5 | 4.6 |
| 1 3 3 | 2.8032 | 31.90 | 2 | 81.8 | 8.2 | 19.6 | 4.7 |
| 0 3 4 | 2.7052 | 33.09 | 2 | 43.3 | 2.1 | 38.8 | 17.2 |
| 2 0 1 | 2.6924 | 33.25 | 2 | 123.6 | 17.1 | 1.4 | 0.0 |
| 1 3 0 | 2.6788 | 33.42 | 2 | 20.2 | 0.5 | 24.0 | 6.4 |
| 1 −3 1 | 2.6763 | 33.46 | 2 | 20.4 | 0.5 | 24.8 | 6.8 |
| 0 4 2 | 2.6192 | 34.21 | 2 | 37.8 | 1.5 | 59.7 | 38.1 |
| 0 2 −3 | 2.6152 | 34.26 | 2 | 57.9 | 3.5 | 23.5 | 5.9 |
| 0 1 −4 | 2.5460 | 35.22 | 2 | 47.0 | 2.2 | 27.3 | 7.5 |
| 0 4 3 | 2.5189 | 35.61 | 2 | 28.3 | 0.8 | 40.8 | 16.5 |
| 0 1 5 | 2.4675 | 36.38 | 2 | 71.4 | 4.7 | 26.2 | 6.5 |
| 2 0 −1 | 2.4443 | 36.74 | 2 | 58.5 | 3.1 | 43.7 | 17.9 |
| 2 0 3 | 2.4409 | 36.79 | 2 | 59.2 | 3.1 | 45.6 | 19.5 |
| 2 2 2 | 2.3948 | 37.53 | 2 | 22.8 | 0.4 | 31.8 | 9.1 |
| 2 −2 0 | 2.3945 | 37.53 | 2 | 22.4 | 0.4 | 31.0 | 8.6 |
| 0 4 4 | 2.3294 | 38.62 | 2 | 19.0 | 0.3 | 48.3 | 20.0 |
| 0 3 5 | 2.3284 | 38.64 | 2 | 38.7 | 1.2 | 59.1 | 29.8 |
| 0 0 5 | 2.3227 | 38.74 | 2 | 71.2 | 4.0 | 62.9 | 33.7 |
| 2 1 −1 | 2.2922 | 39.27 | 2 | 34.4 | 0.9 | 42.9 | 15.3 |
| 2 −1 3 | 2.2886 | 39.34 | 2 | 36.1 | 1.0 | 43.2 | 15.4 |
| −2 1 2 | 2.2594 | 39.87 | 2 | 22.2 | 0.4 | 35.7 | 10.3 |
| 2 1 4 | 2.2562 | 39.93 | 2 | 21.2 | 0.3 | 33.8 | 9.2 |
| 0 4 −1 | 2.2406 | 40.22 | 2 | 41.7 | 1.3 | 77.2 | 47.4 |
| 2 0 −2 | 2.2122 | 40.75 | 2 | 90.4 | 5.8 | 97.4 | 73.7 |
| 2 0 4 | 2.2085 | 40.83 | 2 | 94.2 | 6.3 | 101.4 | 79.7 |
| −2 2 2 | 2.1912 | 41.16 | 2 | 26.8 | 0.5 | 56.0 | 24.0 |
| 2 2 4 | 2.1890 | 41.21 | 2 | 27.2 | 0.5 | 57.1 | 24.9 |
| 0 2 −4 | 2.1784 | 41.42 | 2 | 60.9 | 2.5 | 65.4 | 32.3 |
| 1 2 −3 | 2.1779 | 41.43 | 2 | 24.5 | 0.4 | 40.9 | 12.7 |
| 1 −2 4 | 2.1751 | 41.48 | 2 | 23.9 | 0.4 | 43.5 | 14.2 |
| 0 3 −3 | 2.1458 | 42.07 | 2 | 14.2 | 0.1 | 69.1 | 35.1 |
| 2 3 2 | 2.1318 | 42.37 | 2 | 40.8 | 1.1 | 48.4 | 17.0 |
| 2 −3 0 | 2.1310 | 42.38 | 2 | 41.6 | 1.1 | 49.4 | 17.7 |
| −2 3 1 | 2.1156 | 42.71 | 2 | 71.1 | 3.2 | 63.6 | 29.0 |
| 2 3 3 | 2.1153 | 42.71 | 2 | 68.6 | 3.0 | 61.9 | 27.4 |
| 0 4 5 | 2.1045 | 42.94 | 2 | 35.4 | 0.8 | 34.5 | 8.4 |
| 0 5 2 | 2.0996 | 43.05 | 2 | 28.4 | 0.5 | 41.7 | 12.2 |
| −1 2 5 | 2.0815 | 43.44 | 2 | 44.8 | 1.2 | 28.4 | 5.6 |
| 2 3 1 | 2.0787 | 43.50 | 2 | 47.6 | 1.4 | 54.6 | 20.6 |
| 2 −3 1 | 2.0769 | 43.54 | 2 | 42.5 | 1.1 | 50.7 | 17.8 |
| 0 5 3 | 2.0744 | 43.60 | 2 | 98.2 | 5.9 | 53.5 | 19.7 |
| 0 2 6 | 2.0722 | 43.65 | 2 | 55.7 | 1.9 | 77.9 | 41.7 |
| 2 1 −2 | 2.0690 | 43.71 | 2 | 87.0 | 4.6 | 98.8 | 67.1 |
| 2 −1 4 | 2.0654 | 43.80 | 2 | 83.4 | 4.2 | 96.0 | 63.1 |
| 0 5 1 | 2.0579 | 43.96 | 2 | 75.1 | 3.4 | 62.1 | 26.2 |
| 0 1 6 | 2.0434 | 44.29 | 2 | 64.6 | 2.5 | 59.9 | 24.1 |
| −2 1 3 | 2.0354 | 44.47 | 2 | 65.3 | 2.5 | 44.0 | 12.9 |
| −2 3 2 | 2.0350 | 44.48 | 2 | 37.6 | 0.8 | 56.0 | 20.9 |
| 2 3 4 | 2.0338 | 44.51 | 2 | 34.0 | 0.7 | 54.9 | 20.1 |
| 2 1 5 | 2.0321 | 44.55 | 2 | 62.5 | 2.3 | 42.3 | 11.9 |
| 0 4 −2 | 2.0135 | 44.99 | 2 | 70.5 | 2.8 | 37.3 | 9.1 |
| 0 3 6 | 2.0117 | 45.03 | 2 | 18.5 | 0.2 | 32.2 | 6.7 |
| −2 2 3 | 2.0103 | 45.06 | 2 | 52.3 | 1.6 | 39.4 | 10.1 |
| 2 2 5 | 2.0077 | 45.12 | 2 | 56.0 | 1.8 | 37.9 | 9.3 |
| 0 5 4 | 1.9891 | 45.57 | 2 | 91.2 | 4.6 | 78.1 | 39.0 |
| 2 0 −3 | 1.9760 | 45.89 | 2 | 51.3 | 1.4 | 41.2 | 10.7 |
| 2 0 5 | 1.9724 | 45.98 | 2 | 49.9 | 1.4 | 39.7 | 9.9 |
| 2 3 0 | 1.9701 | 46.03 | 2 | 37.4 | 0.8 | 46.9 | 13.8 |
| 2 −3 2 | 1.9676 | 46.09 | 2 | 39.3 | 0.8 | 47.7 | 14.3 |
| 0 5 0 | 1.9602 | 46.28 | 2 | 60.9 | 2.0 | 56.0 | 19.5 |
| 2 4 3 | 1.8775 | 48.44 | 2 | 83.8 | 3.4 | 59.9 | 20.6 |
| −2 4 1 | 1.8773 | 48.45 | 2 | 81.8 | 3.2 | 57.6 | 19.1 |
| 2 4 2 | 1.8681 | 48.70 | 2 | 24.7 | 0.3 | 44.4 | 11.2 |
| 2 −4 0 | 1.8671 | 48.73 | 2 | 25.3 | 0.3 | 45.1 | 11.6 |
| 0 5 5 | 1.8636 | 48.83 | 2 | 73.2 | 2.5 | 59.4 | 20.1 |
| 0 2 −5 | 1.8567 | 49.02 | 2 | 55.0 | 1.4 | 32.0 | 5.8 |
| 2 1 −3 | 1.8516 | 49.17 | 2 | 90.7 | 3.8 | 63.4 | 22.5 |
| 2 −1 5 | 1.8482 | 49.26 | 2 | 94.6 | 4.2 | 65.8 | 24.2 |
| −2 1 4 | 1.8207 | 50.06 | 2 | 81.1 | 3.0 | 50.8 | 14.0 |
| 2 1 6 | 1.8176 | 50.15 | 2 | 85.2 | 3.2 | 54.5 | 16.2 |
| 0 1 −6 | 1.7812 | 51.25 | 2 | 106.4 | 4.8 | 50.1 | 13.1 |
| −2 3 4 | 1.7622 | 51.84 | 2 | 115.4 | 5.5 | 32.1 | 5.3 |
| −2 4 3 | 1.7622 | 51.84 | 2 | 76.6 | 2.4 | 41.6 | 8.9 |
| 2 4 5 | 1.7611 | 51.88 | 2 | 79.9 | 2.6 | 43.9 | 9.9 |
| 2 3 6 | 1.7601 | 51.91 | 2 | 115.0 | 5.5 | 32.5 | 5.4 |
| 0 6 2 | 1.7441 | 52.42 | 2 | 95.2 | 3.7 | 48.3 | 11.8 |
| 2 4 0 | 1.7232 | 53.10 | 2 | 110.5 | 4.8 | 51.0 | 12.8 |
| 2 −4 2 | 1.7212 | 53.17 | 2 | 112.2 | 4.9 | 52.7 | 13.7 |
| 0 6 4 | 1.7099 | 53.55 | 2 | 24.8 | 0.2 | 36.4 | 6.5 |
| 0 6 1 | 1.7042 | 53.75 | 2 | 33.6 | 0.4 | 39.8 | 7.7 |
| 2 −2 5 | 1.6921 | 54.16 | 2 | 53.6 | 1.1 | 34.5 | 5.7 |
| 2 3 −2 | 1.6794 | 54.60 | 2 | 92.1 | 3.1 | 43.6 | 9.0 |
| 2 −3 4 | 1.6768 | 54.70 | 2 | 92.2 | 3.1 | 44.6 | 9.4 |
| −2 4 4 | 1.6588 | 55.34 | 2 | 44.9 | 0.7 | 34.8 | 5.6 |
| 2 4 6 | 1.6574 | 55.39 | 2 | 48.2 | 0.8 | 36.4 | 6.1 |
| −2 2 5 | 1.6434 | 55.90 | 2 | 70.8 | 1.7 | 46.9 | 10.0 |
| 0 6 5 | 1.6419 | 55.96 | 2 | 51.9 | 0.9 | 51.3 | 12.0 |
| 2 2 7 | 1.6409 | 56.00 | 2 | 71.0 | 1.8 | 47.6 | 10.3 |
| −2 1 5 | 1.6291 | 56.44 | 2 | 68.0 | 1.6 | 39.9 | 7.1 |
| 2 1 7 | 1.6263 | 56.54 | 2 | 66.5 | 1.5 | 37.9 | 6.4 |
| 2 5 1 | 1.5854 | 58.14 | 2 | 71.3 | 1.6 | 40.3 | 7.0 |
| 2 −5 1 | 1.5841 | 58.19 | 2 | 69.1 | 1.5 | 38.8 | 6.5 |
| 0 6 6 | 1.5530 | 59.47 | 2 | 42.6 | 0.6 | 44.8 | 8.3 |
| 2 2 −4 | 1.5298 | 60.47 | 2 | 73.7 | 1.6 | 38.8 | 6.1 |
| 2 −2 6 | 1.5272 | 60.58 | 2 | 72.1 | 1.5 | 38.1 | 5.8 |
| 0 7 4 | 1.4872 | 62.39 | 2 | 100.8 | 2.8 | 55.7 | 11.9 |
| 2 1 −5 | 1.4868 | 62.41 | 2 | 85.5 | 2.0 | 42.3 | 6.9 |
| 2 −1 7 | 1.4843 | 62.52 | 2 | 85.7 | 2.0 | 41.5 | 6.6 |
| 2 6 3 | 1.4641 | 63.49 | 2 | 86.6 | 2.0 | 50.1 | 9.4 |
| −2 6 1 | 1.4636 | 63.51 | 2 | 85.3 | 1.9 | 49.1 | 9.0 |
| 0 0 8 | 1.4517 | 64.10 | 2 | 77.2 | 1.5 | 52.1 | 10.1 |
| 0 4 −5 | 1.4463 | 64.36 | 2 | 39.2 | 0.4 | 38.9 | 5.6 |
| 2 5 −1 | 1.4281 | 65.29 | 2 | 42.3 | 0.4 | 39.8 | 5.7 |
| 2 −5 3 | 1.4264 | 65.37 | 2 | 42.0 | 0.4 | 40.0 | 5.8 |
| 0 2 −7 | 1.4239 | 65.50 | 2 | 62.9 | 1.0 | 65.1 | 15.2 |
| −2 5 6 | 1.3604 | 68.97 | 2 | 72.0 | 1.1 | 49.9 | 8.3 |
| 2 5 8 | 1.3592 | 69.04 | 2 | 72.0 | 1.1 | 50.3 | 8.5 |
| 4 0 2 | 1.3462 | 69.81 | 2 | 200.4 | 8.6 | 167.8 | 92.7 |

### Ordering F2-1

DFT's static cell, in P1, has a = 5.386, b = 10.589 and c = 12.673 Å, with α = 69.2°, β = 77.9° and γ = 90.0°. No thermal expansion could be calculated for it, so that cell is used, and a warm sample's lines would shift.

#### Thermal motion

An atom of mass m has U = Σ E·e·e*/(m·ω²), averaged over the mesh's wave vectors and summed over the branches, where E is a mode's energy with its zero-point part and e the atom's part of its eigenvector. These come from the learned potential's harmonic phonons, on a mesh of 12×6×6. A finite mesh misses a little of the longest waves' motion. At 300 K the distinct sites have the following, in Å², with B = 8π²U for the mean.

| Element and Wyckoff letter | x | y | z | Least U | Middle | Greatest | Mean U | B |
| --- | --- | --- | --- | --- | --- | --- | --- | --- |
| F a | 0.7490 | 0.1224 | 0.9729 | 0.0337 | 0.0445 | 0.0764 | 0.0516 | 4.07 |
| F a | 0.2265 | 0.4889 | 0.0587 | 0.0171 | 0.0295 | 0.0337 | 0.0268 | 2.11 |
| F a | 0.7161 | 0.4882 | 0.0587 | 0.0168 | 0.0295 | 0.0341 | 0.0268 | 2.11 |
| F a | 0.2759 | 0.1218 | 0.9736 | 0.0339 | 0.0441 | 0.0764 | 0.0514 | 4.06 |
| F a | 0.4937 | 0.9013 | 0.0122 | 0.0286 | 0.0537 | 0.0546 | 0.0456 | 3.60 |
| F a | 0.5350 | 0.6928 | 0.9295 | 0.0238 | 0.0242 | 0.0422 | 0.0301 | 2.37 |
| F a | 0.7083 | 0.3280 | 0.5875 | 0.0223 | 0.0282 | 0.0391 | 0.0298 | 2.36 |
| F a | 0.3602 | 0.3932 | 0.2839 | 0.0220 | 0.0257 | 0.0807 | 0.0428 | 3.38 |
| F a | 0.5313 | 0.5191 | 0.3955 | 0.0251 | 0.0505 | 0.0699 | 0.0485 | 3.83 |
| F a | 0.9120 | 0.1076 | 0.6674 | 0.0185 | 0.0341 | 0.0426 | 0.0317 | 2.51 |
| F a | 0.7407 | 0.0378 | 0.5220 | 0.0239 | 0.0295 | 0.0603 | 0.0379 | 2.99 |
| F a | 0.0747 | 0.5188 | 0.3946 | 0.0269 | 0.0499 | 0.0687 | 0.0485 | 3.83 |
| F a | 0.0146 | 0.6951 | 0.9687 | 0.0231 | 0.0270 | 0.0600 | 0.0367 | 2.90 |
| F a | 0.2247 | 0.0094 | 0.5525 | 0.0249 | 0.0402 | 0.0566 | 0.0406 | 3.20 |
| F a | 0.1574 | 0.6675 | 0.1560 | 0.0204 | 0.0433 | 0.0537 | 0.0392 | 3.09 |
| F a | 0.9040 | 0.8450 | 0.7272 | 0.0238 | 0.0580 | 0.1054 | 0.0624 | 4.93 |
| F a | 0.8879 | 0.4407 | 0.2301 | 0.0219 | 0.0236 | 0.0461 | 0.0305 | 2.41 |
| F a | 0.3757 | 0.8449 | 0.7258 | 0.0254 | 0.0561 | 0.1053 | 0.0623 | 4.92 |
| F a | 0.6846 | 0.6650 | 0.1569 | 0.0213 | 0.0425 | 0.0537 | 0.0392 | 3.09 |
| F a | 0.4261 | 0.1075 | 0.6672 | 0.0178 | 0.0344 | 0.0428 | 0.0317 | 2.50 |
| F a | 0.8265 | 0.5584 | 0.8312 | 0.0162 | 0.0279 | 0.0398 | 0.0280 | 2.21 |
| F a | 0.1650 | 0.9227 | 0.1687 | 0.0310 | 0.0373 | 0.0725 | 0.0470 | 3.71 |
| F a | 0.6701 | 0.9229 | 0.1676 | 0.0313 | 0.0366 | 0.0733 | 0.0470 | 3.71 |
| F a | 0.1646 | 0.5748 | 0.6671 | 0.0236 | 0.0283 | 0.0833 | 0.0451 | 3.56 |
| F a | 0.5182 | 0.3555 | 0.9627 | 0.0217 | 0.0239 | 0.0395 | 0.0284 | 2.24 |
| F a | 0.4236 | 0.1203 | 0.1552 | 0.0277 | 0.0512 | 0.0607 | 0.0465 | 3.67 |
| F a | 0.7007 | 0.5785 | 0.5848 | 0.0758 | 0.1022 | 0.1239 | 0.1007 | 7.95 |
| F a | 0.7047 | 0.7125 | 0.5817 | 0.1088 | 0.1321 | 0.1718 | 0.1376 | 10.86 |
| F a | 0.0233 | 0.2575 | 0.4435 | 0.0165 | 0.0281 | 0.0503 | 0.0316 | 2.50 |
| F a | 0.2193 | 0.3468 | 0.5636 | 0.0229 | 0.0249 | 0.0506 | 0.0328 | 2.59 |
| F a | 0.0890 | 0.9796 | 0.8315 | 0.0285 | 0.0392 | 0.0864 | 0.0514 | 4.06 |
| F a | 0.5358 | 0.2576 | 0.4439 | 0.0170 | 0.0280 | 0.0500 | 0.0317 | 2.50 |
| F a | 0.9044 | 0.1062 | 0.1938 | 0.0319 | 0.0522 | 0.1333 | 0.0725 | 5.72 |
| F a | 0.3401 | 0.5585 | 0.8313 | 0.0160 | 0.0280 | 0.0398 | 0.0279 | 2.20 |
| F a | 0.0524 | 0.9447 | 0.3694 | 0.0315 | 0.0506 | 0.1485 | 0.0769 | 6.07 |
| F a | 0.0300 | 0.3615 | 0.9398 | 0.0206 | 0.0302 | 0.0325 | 0.0278 | 2.19 |
| F a | 0.8405 | 0.7618 | 0.3220 | 0.0412 | 0.0463 | 0.0700 | 0.0525 | 4.14 |
| F a | 0.8873 | 0.3505 | 0.7647 | 0.0204 | 0.0428 | 0.0820 | 0.0484 | 3.82 |
| F a | 0.5788 | 0.9447 | 0.3676 | 0.0321 | 0.0503 | 0.1492 | 0.0772 | 6.09 |
| F a | 0.3459 | 0.3505 | 0.7645 | 0.0208 | 0.0423 | 0.0818 | 0.0483 | 3.82 |
| V a | 0.1527 | 0.9574 | 0.7009 | 0.0202 | 0.0281 | 0.0541 | 0.0342 | 2.70 |
| V a | 0.9440 | 0.5910 | 0.1126 | 0.0163 | 0.0241 | 0.0263 | 0.0222 | 1.75 |
| V a | 0.4706 | 0.0357 | 0.0595 | 0.0253 | 0.0319 | 0.0438 | 0.0337 | 2.66 |
| V a | 0.8607 | 0.9364 | 0.2812 | 0.0300 | 0.0342 | 0.0680 | 0.0440 | 3.48 |
| Cr a | 0.1016 | 0.4420 | 0.7949 | 0.0161 | 0.0212 | 0.0455 | 0.0276 | 2.18 |
| Cr a | 0.2923 | 0.4016 | 0.4175 | 0.0170 | 0.0231 | 0.0453 | 0.0285 | 2.25 |
| Ge a | 0.7246 | 0.1823 | 0.5554 | 0.0126 | 0.0253 | 0.0333 | 0.0237 | 1.87 |
| Ge a | 0.5275 | 0.5248 | 0.9444 | 0.0120 | 0.0229 | 0.0240 | 0.0197 | 1.55 |

| T (K) | Mean U of F | Mean U of V | Mean U of Cr | Mean U of Ge |
| --- | --- | --- | --- | --- |
| 0 | 0.0058 | 0.0026 | 0.0024 | 0.0018 |
| 100 | 0.0170 | 0.0117 | 0.0098 | 0.0076 |
| 200 | 0.0317 | 0.0225 | 0.0189 | 0.0146 |
| 300 | 0.0468 | 0.0335 | 0.0280 | 0.0217 |
| 400 | 0.0621 | 0.0446 | 0.0373 | 0.0288 |
| 600 | 0.0927 | 0.0667 | 0.0557 | 0.0431 |
| 900 | 0.1387 | 0.0999 | 0.0835 | 0.0646 |

#### The strongest X-ray line, worked through

For 0 1 2, d = 6.0263 Å, so 2θ = 14.69° and sin θ/λ = 0.0830 per Å. Each element's sum is over its atoms in the calculated cell of 48, and holds their phases and thermal factors.

| Element | f (electrons) | Sum, real part | Imaginary part |
| --- | --- | --- | --- |
| F | 8.51 | −0.098 | 4.964 |
| V | 21.11 | −0.645 | 0.666 |
| Cr | 22.37 | 1.052 | 1.174 |
| Ge | 30.22 | −1.110 | 1.460 |

Adding f times each sum gives |F| = 129.0 electrons. The line's strength is |F|² times the number of equivalent reflections, 2, times the Lorentz and polarisation factor (1 + cos²2θ)/(sin²θ·cos θ) = 119.5. Neutrons have the same form without the factor 1 + cos²2θ.

#### Lines

From 2θ = 3.1° to 70°, 379 distinct reflections reach 1% of the strongest for X-rays or for neutrons. These are the 150 strongest. Reflections that overlap are listed apart.

| h k l | d (Å) | 2θ (°) | Equivalents | X-ray F (electrons) | X-ray strength (strongest = 100) | Neutron F (fm) | Neutron strength (strongest = 100) |
| --- | --- | --- | --- | --- | --- | --- | --- |
| 0 0 1 | 11.5419 | 7.65 | 2 | 25.6 | 14.7 | 12.8 | 30.4 |
| 0 1 0 | 9.8647 | 8.96 | 2 | 42.3 | 29.3 | 25.8 | 90.4 |
| 0 1 1 | 9.3661 | 9.44 | 2 | 40.5 | 24.1 | 13.4 | 22.0 |
| 0 1 −1 | 6.4328 | 13.75 | 2 | 104.7 | 75.3 | 38.1 | 83.9 |
| 0 1 2 | 6.0263 | 14.69 | 2 | 129.0 | 100.0 | 44.4 | 100.0 |
| 0 0 2 | 5.7710 | 15.34 | 2 | 36.9 | 7.5 | 17.3 | 13.9 |
| 0 2 1 | 5.2819 | 16.77 | 2 | 78.3 | 28.1 | 22.5 | 19.9 |
| 0 2 0 | 4.9324 | 17.97 | 2 | 128.3 | 65.4 | 32.4 | 35.9 |
| 0 2 2 | 4.6830 | 18.93 | 2 | 121.2 | 52.5 | 31.9 | 31.4 |
| 1 1 0 | 4.4846 | 19.78 | 2 | 46.6 | 7.1 | 7.9 | 1.8 |
| 1 −1 1 | 4.4764 | 19.82 | 2 | 49.0 | 7.8 | 8.8 | 2.2 |
| 1 0 −1 | 4.4178 | 20.08 | 2 | 64.3 | 13.1 | 18.0 | 8.9 |
| 1 0 2 | 4.4074 | 20.13 | 2 | 64.6 | 13.1 | 18.4 | 9.3 |
| 0 1 3 | 4.1279 | 21.51 | 2 | 56.0 | 8.6 | 6.4 | 1.0 |
| 0 2 −1 | 4.0364 | 22.00 | 2 | 64.5 | 10.9 | 8.4 | 1.6 |
| 0 2 3 | 3.7698 | 23.58 | 2 | 73.4 | 12.2 | 26.2 | 13.8 |
| 1 2 1 | 3.7528 | 23.69 | 2 | 91.3 | 18.7 | 29.1 | 16.9 |
| 1 1 −1 | 3.7519 | 23.70 | 2 | 111.2 | 27.7 | 23.8 | 11.3 |
| 1 −2 0 | 3.7496 | 23.71 | 2 | 92.3 | 19.1 | 29.6 | 17.5 |
| 1 −1 2 | 3.7429 | 23.75 | 2 | 110.1 | 27.0 | 23.7 | 11.2 |
| −1 2 1 | 3.6938 | 24.07 | 2 | 76.2 | 12.6 | 11.7 | 2.7 |
| 1 2 2 | 3.6927 | 24.08 | 2 | 76.3 | 12.6 | 11.5 | 2.5 |
| −1 1 2 | 3.6381 | 24.45 | 2 | 90.3 | 17.1 | 21.5 | 8.7 |
| 1 1 3 | 3.6308 | 24.50 | 2 | 91.6 | 17.5 | 22.1 | 9.2 |
| 1 0 −2 | 3.5097 | 25.36 | 2 | 128.7 | 32.2 | 39.0 | 26.6 |
| 1 0 3 | 3.5010 | 25.42 | 2 | 129.0 | 32.2 | 38.9 | 26.3 |
| 1 2 0 | 3.4567 | 25.75 | 2 | 66.2 | 8.3 | 23.3 | 9.2 |
| 1 −2 1 | 3.4508 | 25.80 | 2 | 66.4 | 8.3 | 23.5 | 9.4 |
| −1 2 2 | 3.3246 | 26.79 | 2 | 93.8 | 15.2 | 25.2 | 10.0 |
| 1 2 3 | 3.3209 | 26.82 | 2 | 93.8 | 15.2 | 25.2 | 10.0 |
| 0 2 −2 | 3.2164 | 27.71 | 2 | 95.0 | 14.5 | 32.7 | 15.8 |
| 1 2 −1 | 2.9962 | 29.80 | 2 | 75.4 | 7.8 | 17.2 | 3.8 |
| 1 −2 2 | 2.9903 | 29.86 | 2 | 74.4 | 7.6 | 16.7 | 3.6 |
| −1 1 3 | 2.9601 | 30.17 | 2 | 72.0 | 7.0 | 8.9 | 1.0 |
| 1 1 4 | 2.9541 | 30.23 | 2 | 70.9 | 6.7 | 9.2 | 1.1 |
| 1 3 1 | 2.8971 | 30.84 | 2 | 77.4 | 7.7 | 9.7 | 1.1 |
| 1 −3 0 | 2.8944 | 30.87 | 2 | 75.9 | 7.4 | 9.6 | 1.1 |
| −1 2 3 | 2.8552 | 31.30 | 2 | 17.1 | 0.4 | 27.9 | 9.1 |
| 1 2 4 | 2.8510 | 31.35 | 2 | 15.9 | 0.3 | 26.9 | 8.5 |
| −1 3 2 | 2.8178 | 31.73 | 2 | 82.7 | 8.2 | 20.0 | 4.6 |
| 1 3 3 | 2.8167 | 31.74 | 2 | 83.2 | 8.3 | 20.6 | 4.9 |
| 0 3 4 | 2.7117 | 33.01 | 2 | 43.3 | 2.1 | 35.9 | 13.7 |
| 2 0 1 | 2.6931 | 33.24 | 2 | 124.8 | 17.0 | 0.5 | 0.0 |
| 1 3 0 | 2.6898 | 33.28 | 2 | 23.2 | 0.6 | 25.5 | 6.8 |
| 1 −3 1 | 2.6861 | 33.33 | 2 | 21.8 | 0.5 | 25.4 | 6.7 |
| 0 4 2 | 2.6409 | 33.92 | 2 | 30.6 | 1.0 | 55.3 | 30.9 |
| 0 4 1 | 2.6136 | 34.28 | 2 | 40.2 | 1.6 | 23.8 | 5.6 |
| 0 2 −3 | 2.6085 | 34.35 | 2 | 61.8 | 3.9 | 31.7 | 9.9 |
| 0 4 3 | 2.5369 | 35.35 | 2 | 23.3 | 0.5 | 30.4 | 8.7 |
| 0 1 −4 | 2.5325 | 35.42 | 2 | 47.3 | 2.1 | 32.2 | 9.7 |
| −2 1 1 | 2.4604 | 36.49 | 2 | 42.5 | 1.6 | 25.3 | 5.7 |
| 2 1 3 | 2.4571 | 36.54 | 2 | 43.4 | 1.7 | 24.7 | 5.4 |
| 0 1 5 | 2.4542 | 36.58 | 2 | 72.8 | 4.7 | 25.0 | 5.5 |
| 2 0 −1 | 2.4428 | 36.76 | 2 | 56.0 | 2.7 | 39.7 | 13.7 |
| 2 0 3 | 2.4381 | 36.84 | 2 | 56.4 | 2.8 | 41.4 | 14.9 |
| 2 2 2 | 2.3995 | 37.45 | 2 | 23.5 | 0.5 | 31.8 | 8.5 |
| 2 −2 0 | 2.3990 | 37.46 | 2 | 24.4 | 0.5 | 31.0 | 8.1 |
| 0 4 4 | 2.3415 | 38.41 | 2 | 17.3 | 0.2 | 48.4 | 18.9 |
| −2 2 1 | 2.3354 | 38.52 | 2 | 78.7 | 4.9 | 26.5 | 5.6 |
| 0 3 5 | 2.3287 | 38.63 | 2 | 37.3 | 1.1 | 60.7 | 29.3 |
| 0 0 5 | 2.3084 | 38.99 | 2 | 70.8 | 3.9 | 66.7 | 34.9 |
| 2 1 −1 | 2.2910 | 39.29 | 2 | 30.3 | 0.7 | 34.1 | 9.0 |
| 2 −1 3 | 2.2859 | 39.39 | 2 | 33.3 | 0.8 | 36.0 | 10.0 |
| −2 1 2 | 2.2577 | 39.90 | 2 | 27.2 | 0.5 | 38.3 | 11.0 |
| 2 1 4 | 2.2533 | 39.98 | 2 | 24.2 | 0.4 | 37.2 | 10.4 |
| 0 4 −1 | 2.2504 | 40.03 | 2 | 44.7 | 1.5 | 78.9 | 46.5 |
| 2 0 −2 | 2.2089 | 40.82 | 2 | 95.3 | 6.3 | 102.1 | 75.3 |
| 2 0 4 | 2.2037 | 40.92 | 2 | 97.0 | 6.5 | 104.5 | 78.5 |
| −2 2 2 | 2.1929 | 41.13 | 2 | 25.2 | 0.4 | 51.5 | 18.9 |
| 2 2 4 | 2.1899 | 41.19 | 2 | 24.5 | 0.4 | 51.6 | 18.9 |
| 1 2 −3 | 2.1727 | 41.53 | 2 | 26.3 | 0.5 | 36.5 | 9.3 |
| 0 2 −4 | 2.1704 | 41.58 | 2 | 52.6 | 1.8 | 52.2 | 19.1 |
| 1 −2 4 | 2.1688 | 41.61 | 2 | 26.7 | 0.5 | 35.9 | 9.0 |
| 0 3 −3 | 2.1443 | 42.11 | 2 | 11.6 | 0.1 | 69.9 | 33.4 |
| 2 3 2 | 2.1389 | 42.22 | 2 | 44.8 | 1.3 | 57.4 | 22.4 |
| 2 −3 0 | 2.1376 | 42.25 | 2 | 44.1 | 1.2 | 57.0 | 22.1 |
| −2 3 1 | 2.1221 | 42.57 | 2 | 75.9 | 3.6 | 70.0 | 32.8 |
| 2 3 3 | 2.1219 | 42.57 | 2 | 75.2 | 3.6 | 70.9 | 33.7 |
| 0 5 2 | 2.1172 | 42.67 | 2 | 26.5 | 0.4 | 44.0 | 12.9 |
| 0 4 5 | 2.1109 | 42.80 | 2 | 37.4 | 0.9 | 32.3 | 6.9 |
| 0 5 3 | 2.0910 | 43.23 | 2 | 100.5 | 6.2 | 53.9 | 19.0 |
| 0 1 −5 | 2.0858 | 43.35 | 2 | 44.8 | 1.2 | 29.0 | 5.5 |
| 2 3 1 | 2.0849 | 43.37 | 2 | 48.4 | 1.4 | 56.7 | 20.8 |
| 2 −3 1 | 2.0821 | 43.43 | 2 | 47.0 | 1.3 | 56.2 | 20.4 |
| −1 2 5 | 2.0757 | 43.57 | 2 | 42.9 | 1.1 | 28.9 | 5.4 |
| 0 5 1 | 2.0739 | 43.61 | 2 | 71.6 | 3.1 | 62.4 | 25.0 |
| 1 2 6 | 2.0727 | 43.63 | 2 | 44.4 | 1.2 | 30.6 | 6.0 |
| 2 1 −2 | 2.0660 | 43.78 | 2 | 85.5 | 4.3 | 94.2 | 56.6 |
| 0 2 6 | 2.0640 | 43.83 | 2 | 54.0 | 1.7 | 80.0 | 40.7 |
| 2 −1 4 | 2.0609 | 43.90 | 2 | 83.6 | 4.1 | 92.2 | 54.0 |
| −2 3 2 | 2.0400 | 44.37 | 2 | 35.3 | 0.7 | 56.0 | 19.6 |
| 2 3 4 | 2.0385 | 44.41 | 2 | 33.2 | 0.6 | 55.3 | 19.0 |
| −2 1 3 | 2.0320 | 44.55 | 2 | 66.1 | 2.5 | 40.2 | 10.0 |
| 0 1 6 | 2.0319 | 44.56 | 2 | 67.6 | 2.6 | 63.4 | 24.9 |
| 2 1 5 | 2.0275 | 44.66 | 2 | 64.7 | 2.4 | 39.3 | 9.5 |
| 0 4 −2 | 2.0182 | 44.88 | 2 | 69.6 | 2.7 | 33.0 | 6.6 |
| −2 2 3 | 2.0098 | 45.07 | 2 | 53.6 | 1.6 | 40.1 | 9.7 |
| 0 3 6 | 2.0088 | 45.10 | 2 | 22.4 | 0.3 | 36.9 | 8.2 |
| 2 2 5 | 2.0062 | 45.16 | 2 | 53.7 | 1.6 | 38.9 | 9.1 |
| 0 5 4 | 2.0026 | 45.24 | 2 | 82.7 | 3.8 | 72.7 | 31.9 |
| 2 3 0 | 1.9743 | 45.93 | 2 | 37.3 | 0.7 | 43.9 | 11.3 |
| 0 5 0 | 1.9729 | 45.96 | 2 | 64.6 | 2.2 | 60.1 | 21.2 |
| 2 0 −3 | 1.9713 | 46.00 | 2 | 50.5 | 1.4 | 35.9 | 7.5 |
| 2 −3 2 | 1.9707 | 46.02 | 2 | 38.9 | 0.8 | 44.2 | 11.4 |
| 2 0 5 | 1.9664 | 46.13 | 2 | 49.8 | 1.3 | 34.6 | 7.0 |
| 2 4 3 | 1.8859 | 48.22 | 2 | 86.9 | 3.6 | 62.7 | 21.3 |
| −2 4 1 | 1.8853 | 48.23 | 2 | 85.3 | 3.5 | 61.6 | 20.5 |
| 2 4 2 | 1.8764 | 48.48 | 2 | 27.9 | 0.4 | 47.9 | 12.3 |
| 2 −4 0 | 1.8748 | 48.52 | 2 | 27.3 | 0.4 | 47.6 | 12.1 |
| 0 5 5 | 1.8732 | 48.56 | 2 | 75.0 | 2.6 | 59.2 | 18.7 |
| 0 2 −5 | 1.8487 | 49.25 | 2 | 51.6 | 1.2 | 34.1 | 6.1 |
| 2 1 −3 | 1.8473 | 49.29 | 2 | 90.4 | 3.7 | 64.5 | 21.6 |
| 2 −1 5 | 1.8426 | 49.42 | 2 | 91.4 | 3.8 | 64.6 | 21.6 |
| −2 1 4 | 1.8161 | 50.19 | 2 | 77.0 | 2.6 | 45.4 | 10.4 |
| 2 1 6 | 1.8119 | 50.32 | 2 | 79.4 | 2.7 | 47.0 | 11.1 |
| 0 1 −6 | 1.7711 | 51.56 | 2 | 112.9 | 5.2 | 57.0 | 15.7 |
| 0 2 7 | 1.7690 | 51.63 | 2 | 58.4 | 1.4 | 34.7 | 5.8 |
| −2 4 3 | 1.7677 | 51.67 | 2 | 76.1 | 2.4 | 40.0 | 7.7 |
| 2 4 5 | 1.7664 | 51.71 | 2 | 77.5 | 2.4 | 40.8 | 8.0 |
| 2 3 6 | 1.7601 | 51.91 | 2 | 114.9 | 5.3 | 32.9 | 5.2 |
| 0 6 2 | 1.7585 | 51.96 | 2 | 101.6 | 4.2 | 52.8 | 13.3 |
| 2 4 0 | 1.7283 | 52.94 | 2 | 113.4 | 5.0 | 49.8 | 11.5 |
| 2 −4 2 | 1.7254 | 53.03 | 2 | 114.1 | 5.0 | 51.0 | 12.0 |
| 0 6 4 | 1.7230 | 53.11 | 2 | 23.5 | 0.2 | 34.1 | 5.3 |
| 0 6 1 | 1.7171 | 53.31 | 2 | 39.1 | 0.6 | 46.0 | 9.7 |
| 2 2 −3 | 1.6920 | 54.16 | 2 | 49.5 | 0.9 | 36.6 | 6.0 |
| 2 −2 5 | 1.6879 | 54.31 | 2 | 49.7 | 0.9 | 36.6 | 6.0 |
| 2 3 −2 | 1.6793 | 54.61 | 2 | 97.1 | 3.4 | 45.6 | 9.1 |
| 2 −3 4 | 1.6756 | 54.74 | 2 | 94.9 | 3.2 | 43.9 | 8.5 |
| −2 4 4 | 1.6623 | 55.21 | 2 | 46.0 | 0.7 | 39.3 | 6.7 |
| 2 4 6 | 1.6605 | 55.28 | 2 | 47.3 | 0.8 | 39.5 | 6.7 |
| 0 6 5 | 1.6527 | 55.56 | 2 | 58.4 | 1.2 | 55.1 | 13.0 |
| −2 2 5 | 1.6399 | 56.03 | 2 | 73.9 | 1.8 | 47.3 | 9.5 |
| 2 2 7 | 1.6365 | 56.16 | 2 | 74.6 | 1.9 | 48.0 | 9.7 |
| 2 5 1 | 1.5926 | 57.85 | 2 | 69.3 | 1.5 | 42.2 | 7.2 |
| 2 −5 1 | 1.5905 | 57.93 | 2 | 67.3 | 1.4 | 41.2 | 6.8 |
| 0 6 6 | 1.5610 | 59.14 | 2 | 38.8 | 0.5 | 38.6 | 5.8 |
| 2 2 −4 | 1.5259 | 60.64 | 2 | 71.6 | 1.5 | 38.4 | 5.5 |
| 2 −2 6 | 1.5224 | 60.79 | 2 | 70.7 | 1.4 | 38.6 | 5.6 |
| 0 7 4 | 1.4992 | 61.83 | 2 | 107.0 | 3.1 | 56.5 | 11.6 |
| 2 1 −5 | 1.4815 | 62.66 | 2 | 87.3 | 2.0 | 44.5 | 7.1 |
| 2 −1 7 | 1.4780 | 62.82 | 2 | 86.5 | 2.0 | 43.6 | 6.8 |
| 2 6 3 | 1.4729 | 63.07 | 2 | 89.6 | 2.1 | 51.3 | 9.3 |
| −2 6 1 | 1.4720 | 63.11 | 2 | 89.1 | 2.1 | 51.1 | 9.2 |
| 0 7 1 | 1.4643 | 63.48 | 2 | 31.2 | 0.2 | 43.4 | 6.6 |
| 0 0 8 | 1.4427 | 64.54 | 2 | 80.0 | 1.6 | 52.1 | 9.3 |
| 0 2 −7 | 1.4166 | 65.88 | 2 | 61.7 | 0.9 | 60.2 | 12.0 |
| −2 5 6 | 1.3626 | 68.85 | 2 | 75.4 | 1.2 | 53.3 | 8.9 |
| 2 5 8 | 1.3611 | 68.94 | 2 | 76.2 | 1.2 | 54.3 | 9.2 |
| 4 0 2 | 1.3466 | 69.79 | 2 | 204.2 | 8.7 | 172.0 | 90.7 |

### Limits

As a test, six supercells were drawn from the harmonic phonons' own distribution of displacements, with zero-point motion. This is the rms force that the harmonic constants miss in them, as a share of the whole, at the first of 100, 300 and 600 K where it passes 40%. The test's supercell is smaller than the phonons', and has harmonic constants of its own. A large share need not shift an element's mean frequency much.

| T (K) | All atoms of ordering F2-9 | F | V | Cr | Ge |
| --- | --- | --- | --- | --- | --- |
| 300 | 43% | 50% | 31% | 32% | 23% |

| T (K) | All atoms of ordering F2-1 | F | V | Cr | Ge |
| --- | --- | --- | --- | --- | --- |
| 300 | 41% | 49% | 29% | 26% | 27% |

Texture, absorption, anomalous scattering and diffuse scattering are left out. No thermal expansion could be calculated for ordering F2-9, so its cell is the static one, and a warm sample's lines would shift. No thermal expansion could be calculated for ordering F2-1, so its cell is the static one, and a warm sample's lines would shift. Each ordering is periodic, so lines that come only from its order would be weaker, broader or absent in a disordered sample. The neutron pattern is the nuclei's alone, with no magnetic lines. With the force constants interpolated between the supercell's own wave vectors, ordering F2-9 has imaginary modes down to 0.24i THz, which are left out of any sum that meets them. At q = (0, 1/2, 0) in the conventional cell's reciprocal axes, interpolation gives 0.18i THz, and a supercell that holds that wave vector gives 0.18i THz. So the potential has a weak instability there, and values that hang on the lowest modes are unsure. With the force constants interpolated between the supercell's own wave vectors, ordering F2-1 has imaginary modes down to 0.20i THz, which are left out of any sum that meets them. At q = (−1/20, −1/10, 1/10) in the conventional cell's reciprocal axes, interpolation gives 0.20i THz, and a supercell that holds that wave vector gives 0.18 THz. So that mode is an artefact of the interpolation. In ordering F2-9 43% of the rms force at 300 K isn't harmonic, so its values at that temperature and above are rough. In ordering F2-1 41% of the rms force at 300 K isn't harmonic, so its values at that temperature and above are rough. No separate long-range electric term is added to the phonons, so the splitting of longitudinal from transverse optical modes is missing at Γ and rough near it.

## Local structure and the atoms' vibrations of polymorph F2

The phonons here are calculated in the learned interatomic potential that was used for the structure search.

Total scattering and X-ray absorption fine structure see distances between atoms, blurred by vibration. Neighbours tend to move together, so the blur is less than their separate motions would give. For two atoms joined by the unit vector d, the mean square relative displacement is σ² = d·U₁·d + d·U₂·d − 2⟨(d·u₁)(d·u₂)⟩, where U is an atom's own mean square displacement and the last term is summed over all the phonons with their phases.

Polymorph F2 is an ensemble of orderings. This covers ordering F2-9 (P1, 48 atoms) and ordering F2-1 (P1, 48 atoms), which stand for 74% and 26% of its weight at 300 K, each for itself and for any uncalculated orderings that are assigned to it.

### Ordering F2-9

The phonons are the learned potential's, from a supercell of 3120 atoms and a mesh of 12×6×4 wave vectors. Distances are those of its static structure, with no thermal expansion.

#### Near contacts

Each row is a set of contacts that symmetry makes equal, in the first shell of its two elements. Two elements are listed if their shortest distance is within 1.25 times the larger of their nearest-neighbour distances. A shell ends at the widest gap in their distances that begins within 1.35 times the shortest. σ² is in Å². The last column is the share of the two atoms' separate motion at 300 K that their moving together removes.

| Pair | Length (Å) | In the primitive cell | σ² at 20 K | σ² at 100 K | σ² at 200 K | σ² at 300 K | σ² at 450 K | σ² at 600 K | Correlation |
| --- | --- | --- | --- | --- | --- | --- | --- | --- | --- |
| F–F | 1.412 | 1 | 0.0019 | 0.0019 | 0.0019 | 0.0019 | 0.0021 | 0.0023 | 99% |
| V–F | 1.682 | 2 | 0.0015 | 0.0015 | 0.0015 | 0.0016 | 0.0018 | 0.0020 | 97% |
| V–F | 1.687 | 2 | 0.0015 | 0.0015 | 0.0015 | 0.0016 | 0.0018 | 0.0021 | 96% |
| V–F | 1.689 | 2 | 0.0015 | 0.0015 | 0.0016 | 0.0016 | 0.0018 | 0.0021 | 97% |
| V–F | 1.694 | 2 | 0.0016 | 0.0016 | 0.0016 | 0.0016 | 0.0019 | 0.0021 | 98% |
| V–F | 1.710 | 1 | 0.0016 | 0.0016 | 0.0016 | 0.0017 | 0.0019 | 0.0022 | 98% |
| V–F | 1.710 | 1 | 0.0016 | 0.0016 | 0.0016 | 0.0017 | 0.0019 | 0.0022 | 97% |
| V–F | 1.712 | 1 | 0.0016 | 0.0016 | 0.0016 | 0.0017 | 0.0019 | 0.0023 | 98% |
| V–F | 1.714 | 1 | 0.0016 | 0.0016 | 0.0016 | 0.0017 | 0.0020 | 0.0023 | 98% |
| V–F | 1.714 | 1 | 0.0016 | 0.0016 | 0.0016 | 0.0017 | 0.0020 | 0.0023 | 96% |
| V–F | 1.717 | 1 | 0.0016 | 0.0016 | 0.0017 | 0.0017 | 0.0020 | 0.0023 | 96% |
| V–F | 1.727 | 1 | 0.0017 | 0.0017 | 0.0017 | 0.0018 | 0.0021 | 0.0024 | 99% |
| V–F | 1.729 | 1 | 0.0017 | 0.0017 | 0.0017 | 0.0018 | 0.0021 | 0.0024 | 99% |
| V–F | 1.955 | 2 | 0.0029 | 0.0030 | 0.0036 | 0.0044 | 0.0059 | 0.0075 | 94% |
| V–F | 1.997 | 2 | 0.0031 | 0.0032 | 0.0039 | 0.0050 | 0.0067 | 0.0086 | 89% |
| V–F | 2.009 | 2 | 0.0032 | 0.0034 | 0.0042 | 0.0053 | 0.0072 | 0.0092 | 92% |
| V–F | 2.031 | 2 | 0.0032 | 0.0035 | 0.0044 | 0.0056 | 0.0076 | 0.0098 | 90% |
| Cr–F | 1.680 | 1 | 0.0016 | 0.0016 | 0.0016 | 0.0017 | 0.0019 | 0.0022 | 97% |
| Cr–F | 1.688 | 1 | 0.0016 | 0.0016 | 0.0016 | 0.0017 | 0.0020 | 0.0023 | 97% |
| Cr–F | 1.689 | 2 | 0.0015 | 0.0015 | 0.0016 | 0.0016 | 0.0018 | 0.0021 | 97% |
| Cr–F | 1.691 | 1 | 0.0016 | 0.0016 | 0.0016 | 0.0017 | 0.0020 | 0.0023 | 97% |
| Cr–F | 1.692 | 1 | 0.0016 | 0.0016 | 0.0016 | 0.0017 | 0.0020 | 0.0023 | 98% |
| Cr–F | 1.700 | 2 | 0.0016 | 0.0016 | 0.0016 | 0.0017 | 0.0019 | 0.0022 | 98% |
| Cr–F | 1.967 | 2 | 0.0029 | 0.0031 | 0.0036 | 0.0045 | 0.0060 | 0.0077 | 93% |
| Cr–F | 2.014 | 2 | 0.0030 | 0.0032 | 0.0039 | 0.0049 | 0.0067 | 0.0085 | 90% |
| Ge–F | 1.706 | 1 | 0.0015 | 0.0015 | 0.0016 | 0.0017 | 0.0019 | 0.0023 | 96% |
| Ge–F | 1.706 | 1 | 0.0015 | 0.0015 | 0.0016 | 0.0017 | 0.0019 | 0.0023 | 96% |
| Ge–F | 1.708 | 1 | 0.0016 | 0.0016 | 0.0016 | 0.0017 | 0.0019 | 0.0023 | 97% |
| Ge–F | 1.708 | 1 | 0.0016 | 0.0016 | 0.0016 | 0.0017 | 0.0019 | 0.0023 | 97% |
| Ge–F | 1.831 | 2 | 0.0022 | 0.0023 | 0.0025 | 0.0029 | 0.0037 | 0.0046 | 93% |
| Ge–F | 1.839 | 2 | 0.0023 | 0.0024 | 0.0027 | 0.0032 | 0.0041 | 0.0051 | 92% |
| Ge–F | 1.856 | 2 | 0.0025 | 0.0025 | 0.0029 | 0.0035 | 0.0046 | 0.0058 | 92% |
| Ge–F | 1.858 | 2 | 0.0025 | 0.0025 | 0.0029 | 0.0035 | 0.0046 | 0.0058 | 91% |

Where a shell is narrow, a measurement sees its thermal σ² and the static variance of its lengths added together. By kind, and split at any gap of over 0.2 Å, these are:

| Pair | Contacts in the primitive cell | Mean length (Å) | Static variance (Å²) | Thermal σ² at 20 K (Å²) | At 300 K | Range of lengths (Å) | Range of σ² at 300 K |
| --- | --- | --- | --- | --- | --- | --- | --- |
| F–F | 1 | 1.412 | 0.0000 | 0.0019 | 0.0019 | 1.412 to 1.412 | 0.0019 to 0.0019 |
| V–F from 1.68 Å | 16 | 1.702 | 0.0002 | 0.0016 | 0.0017 | 1.682 to 1.729 | 0.0016 to 0.0018 |
| V–F from 1.96 Å | 8 | 1.998 | 0.0008 | 0.0031 | 0.0051 | 1.955 to 2.031 | 0.0044 to 0.0056 |
| Cr–F from 1.68 Å | 8 | 1.691 | 0.0000 | 0.0016 | 0.0017 | 1.680 to 1.700 | 0.0016 to 0.0017 |
| Cr–F from 1.97 Å | 4 | 1.990 | 0.0006 | 0.0030 | 0.0047 | 1.967 to 2.014 | 0.0045 to 0.0049 |
| Ge–F | 12 | 1.800 | 0.0044 | 0.0021 | 0.0027 | 1.706 to 1.858 | 0.0017 to 0.0035 |

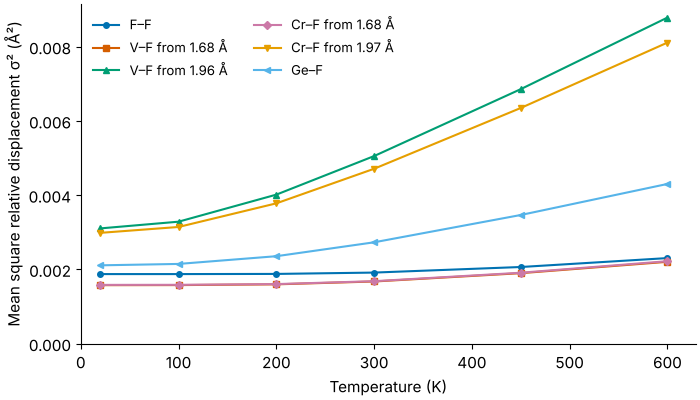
The mean σ² of each kind of near contact in ordering F2-9. A stiff bond has a small value that rises slowly.

#### Pair distribution

Every pair within 13.5 Å adds a Gaussian of variance σ² at its distance. With ρᵢⱼ(r) the pairs of two elements per Å and per atom, each counted from both of its atoms, ρ the atoms per Å³ and w an element's weight, G(r) = Σ wᵢ·wⱼ·ρᵢⱼ(r)/(⟨w⟩²·r) − 4πr·ρ. Here ρ = 1/14.038. For X-rays w is taken as the atomic number, and for neutrons it is the natural element's scattering length in pymatgen's table. That length is negative for V, whose pairs with the other elements give negative peaks. At 300 K, in 1/Å²:

| r (Å) | X-rays | neutrons |
| --- | --- | --- |
| 1.20 | −1.07 | −1.07 |
| 1.30 | −1.16 | −1.15 |
| 1.40 | −1.10 | −0.94 |
| 1.50 | −1.32 | −1.30 |
| 1.60 | −0.73 | −1.26 |
| 1.70 | 8.80 | 1.33 |
| 1.80 | 1.09 | 0.17 |
| 1.90 | 0.88 | −0.22 |
| 2.00 | 0.30 | −1.44 |
| 2.10 | −1.14 | −1.77 |
| 2.20 | −1.83 | −1.79 |
| 2.30 | −1.51 | −0.95 |
| 2.40 | −0.16 | 1.90 |
| 2.50 | 1.37 | 5.11 |
| 2.60 | 0.89 | 4.23 |
| 2.70 | −0.43 | 1.62 |
| 2.80 | −1.03 | 0.49 |
| 2.90 | −1.31 | −0.01 |
| 3.00 | −1.49 | −0.44 |
| 3.10 | −1.47 | −0.73 |
| 3.20 | −1.20 | −0.82 |
| 3.30 | −0.83 | −0.64 |
| 3.40 | −0.71 | −0.76 |
| 3.50 | −0.01 | −1.27 |
| 3.60 | 1.80 | −0.74 |
| 3.70 | 1.38 | −0.15 |
| 3.80 | −0.10 | −0.77 |
| 3.90 | −0.62 | −1.15 |
| 4.00 | −0.66 | −1.20 |
| 4.10 | −0.22 | −0.90 |
| 4.20 | 0.58 | −0.22 |
| 4.30 | 0.94 | 0.36 |
| 4.40 | 0.80 | 0.75 |
| 4.50 | 0.55 | 1.10 |
| 4.60 | 0.13 | 1.15 |
| 4.70 | −0.25 | 0.88 |
| 4.80 | −0.44 | 0.52 |
| 4.90 | −0.59 | 0.22 |
| 5.00 | −0.64 | 0.10 |
| 5.10 | −0.26 | 0.29 |
| 5.20 | 0.68 | 0.73 |
| 5.30 | 1.49 | 0.82 |
| 5.40 | 1.33 | 0.33 |
| 5.50 | 0.54 | −0.29 |
| 5.60 | −0.02 | −0.73 |
| 5.70 | −0.34 | −0.97 |
| 5.80 | −0.52 | −1.01 |
| 5.90 | −0.50 | −0.80 |
| 6.00 | −0.41 | −0.43 |
| 6.10 | −0.45 | −0.15 |
| 6.20 | −0.62 | −0.16 |
| 6.30 | −0.73 | −0.30 |
| 6.40 | −0.69 | −0.39 |
| 6.50 | −0.52 | −0.41 |
| 6.60 | −0.24 | −0.29 |
| 6.70 | 0.12 | 0.06 |
| 6.80 | 0.42 | 0.56 |
| 6.90 | 0.48 | 0.97 |
| 7.00 | 0.36 | 1.10 |
| 7.10 | 0.27 | 0.95 |
| 7.20 | 0.20 | 0.64 |
| 7.30 | −0.01 | 0.33 |
| 7.40 | −0.17 | 0.08 |
| 7.50 | −0.11 | −0.12 |
| 7.60 | 0.05 | −0.27 |
| 7.70 | 0.18 | −0.38 |
| 7.80 | 0.21 | −0.44 |
| 7.90 | 0.18 | −0.42 |
| 8.00 | 0.14 | −0.33 |

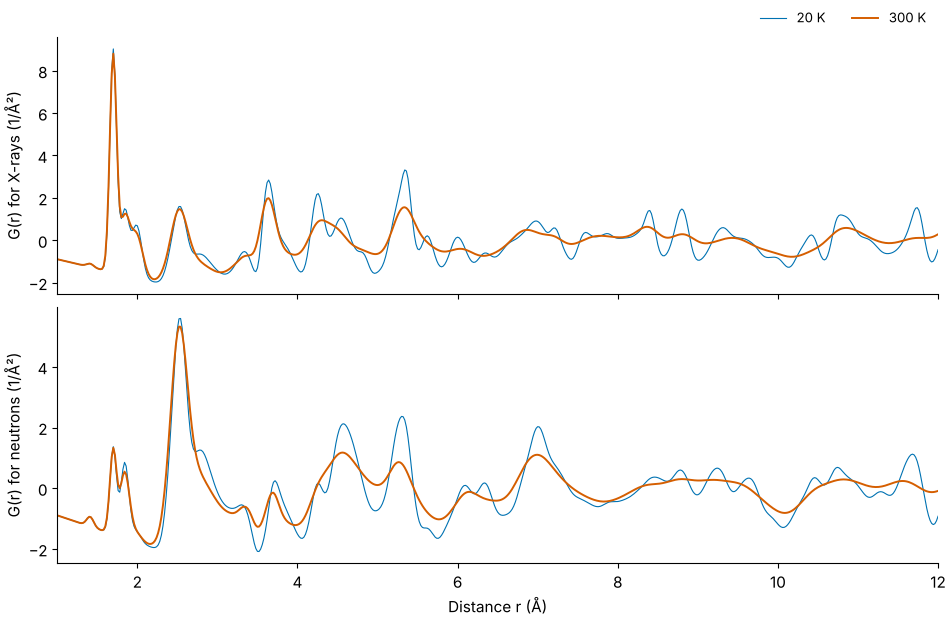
The reduced pair distribution function of ordering F2-9 at 20 and 300 K, weighted for X-rays and for neutrons. The peaks' widths come from harmonic vibration alone, with no instrument's blur.

#### Kinetic energies and isotopes

An atom's kinetic energy K is half of its share of every mode's energy, and its mean force constant is its mass times its mean square angular frequency. K exceeds the classical 3kT/2 by an amount that, when hot, goes as the force constant over the mass, so among one element's sites the stiffest draws the heavy isotopes most. Modes too soft to count elsewhere are given their classical energy here. For a nominal isotope one unit heavier than the element's mean mass m, whether or not it has one, ln β = (K/kT − 3/2)/(m + 1), to first order in the mass. For the first site below at 300 K that is (50.003/25.852 − 1.5)/(19.00 + 1) = 21.71×10⁻³. Between two phases at equilibrium the difference of their 1000 ln β is the vibrational part of the fractionation, per thousand. In the heaviest elements the nucleus's size matters more.

| Element | Atoms | Nearest neighbour (Å) | K at 20 K (meV) | K at 300 K | K at 600 K | Force constant (N/m) | 1000 ln β at 300 K | At 600 K |
| --- | --- | --- | --- | --- | --- | --- | --- | --- |
| F | 2 | 1.700 | 30.705 | 50.003 | 83.808 | 197 | 21.71 | 6.05 |
| F | 2 | 1.858 | 31.831 | 48.637 | 82.784 | 161 | 19.07 | 5.06 |
| F | 1 | 1.691 | 31.842 | 50.312 | 83.963 | 201 | 22.31 | 6.20 |
| F | 1 | 1.706 | 33.209 | 50.742 | 84.168 | 207 | 23.14 | 6.39 |
| F | 1 | 1.708 | 33.687 | 50.861 | 84.222 | 209 | 23.37 | 6.45 |
| F | 1 | 1.714 | 31.317 | 50.089 | 83.850 | 198 | 21.88 | 6.09 |
| F | 2 | 1.689 | 31.401 | 50.672 | 84.246 | 211 | 23.01 | 6.47 |
| F | 2 | 1.839 | 32.140 | 48.808 | 82.880 | 164 | 19.40 | 5.15 |
| F | 1 | 1.708 | 33.231 | 50.692 | 84.131 | 206 | 23.05 | 6.36 |
| F | 1 | 1.714 | 31.460 | 50.214 | 83.913 | 200 | 22.12 | 6.15 |
| F | 1 | 1.710 | 32.217 | 50.569 | 84.119 | 206 | 22.81 | 6.35 |
| F | 2 | 1.687 | 31.799 | 50.833 | 84.340 | 214 | 23.32 | 6.56 |
| F | 2 | 1.682 | 31.259 | 50.852 | 84.381 | 216 | 23.35 | 6.60 |
| F | 1 | 1.717 | 31.549 | 50.071 | 83.824 | 197 | 21.84 | 6.06 |
| F | 2 | 1.831 | 32.883 | 49.241 | 83.122 | 172 | 20.24 | 5.38 |
| F | 2 | 1.955 | 30.756 | 48.070 | 82.461 | 151 | 17.97 | 4.74 |
| F | 1 | 1.692 | 31.685 | 50.140 | 83.861 | 198 | 21.98 | 6.10 |
| F | 1 | 1.706 | 33.830 | 51.040 | 84.339 | 213 | 23.72 | 6.56 |
| F | 1 | 1.688 | 32.693 | 50.561 | 84.085 | 205 | 22.79 | 6.31 |
| F | 1 | 1.412 | 19.987 | 47.622 | 82.845 | 172 | 17.11 | 5.12 |
| F | 1 | 1.412 | 19.154 | 47.522 | 82.794 | 171 | 16.91 | 5.07 |
| F | 2 | 1.856 | 31.975 | 48.638 | 82.779 | 161 | 19.07 | 5.05 |
| F | 1 | 1.710 | 32.462 | 50.646 | 84.162 | 208 | 22.96 | 6.39 |
| F | 1 | 1.712 | 30.907 | 50.002 | 83.811 | 197 | 21.71 | 6.05 |
| F | 1 | 1.727 | 30.810 | 49.762 | 83.624 | 190 | 21.24 | 5.87 |
| F | 2 | 1.694 | 30.736 | 50.377 | 84.067 | 206 | 22.43 | 6.30 |
| F | 1 | 1.680 | 33.751 | 51.132 | 84.430 | 216 | 23.90 | 6.65 |
| F | 1 | 1.729 | 30.293 | 49.528 | 83.500 | 186 | 20.79 | 5.75 |
| F | 2 | 1.689 | 31.139 | 50.428 | 84.086 | 206 | 22.53 | 6.31 |
| V | 1 | 1.682 | 37.665 | 55.024 | 86.835 | 791 | 12.10 | 3.45 |
| V | 1 | 1.687 | 37.772 | 54.839 | 86.695 | 778 | 11.96 | 3.40 |
| V | 1 | 1.694 | 37.373 | 54.453 | 86.423 | 753 | 11.67 | 3.30 |
| V | 1 | 1.689 | 37.677 | 54.843 | 86.704 | 779 | 11.96 | 3.41 |
| Cr | 1 | 1.688 | 37.696 | 54.544 | 86.471 | 773 | 11.51 | 3.25 |
| Cr | 1 | 1.680 | 37.779 | 54.820 | 86.675 | 792 | 11.71 | 3.33 |
| Ge | 1 | 1.708 | 28.683 | 48.187 | 82.689 | 612 | 4.94 | 1.35 |
| Ge | 1 | 1.706 | 28.880 | 48.240 | 82.720 | 616 | 4.97 | 1.36 |

### Ordering F2-1

The phonons are the learned potential's, from a supercell of 3120 atoms and a mesh of 12×6×6 wave vectors. Distances are those of its static structure, with no thermal expansion.

#### Near contacts

Each row is a set of contacts that symmetry makes equal, in the first shell of its two elements. Two elements are listed if their shortest distance is within 1.25 times the larger of their nearest-neighbour distances. A shell ends at the widest gap in their distances that begins within 1.35 times the shortest. σ² is in Å². The last column is the share of the two atoms' separate motion at 300 K that their moving together removes.

| Pair | Length (Å) | In the primitive cell | σ² at 20 K | σ² at 100 K | σ² at 200 K | σ² at 300 K | σ² at 450 K | σ² at 600 K | Correlation |
| --- | --- | --- | --- | --- | --- | --- | --- | --- | --- |
| F–F | 1.412 | 1 | 0.0019 | 0.0019 | 0.0019 | 0.0019 | 0.0021 | 0.0023 | 99% |
| V–F | 1.683 | 2 | 0.0015 | 0.0015 | 0.0015 | 0.0016 | 0.0018 | 0.0020 | 97% |
| V–F | 1.684 | 2 | 0.0015 | 0.0015 | 0.0015 | 0.0016 | 0.0018 | 0.0021 | 96% |
| V–F | 1.691 | 2 | 0.0016 | 0.0016 | 0.0016 | 0.0016 | 0.0018 | 0.0021 | 98% |
| V–F | 1.694 | 2 | 0.0016 | 0.0016 | 0.0016 | 0.0017 | 0.0019 | 0.0022 | 98% |
| V–F | 1.709 | 1 | 0.0016 | 0.0016 | 0.0016 | 0.0017 | 0.0019 | 0.0022 | 98% |
| V–F | 1.713 | 1 | 0.0016 | 0.0016 | 0.0016 | 0.0017 | 0.0020 | 0.0023 | 96% |
| V–F | 1.714 | 1 | 0.0016 | 0.0016 | 0.0016 | 0.0017 | 0.0020 | 0.0023 | 98% |
| V–F | 1.716 | 1 | 0.0016 | 0.0016 | 0.0016 | 0.0017 | 0.0020 | 0.0023 | 96% |
| V–F | 1.718 | 1 | 0.0016 | 0.0016 | 0.0017 | 0.0018 | 0.0020 | 0.0023 | 97% |
| V–F | 1.719 | 1 | 0.0016 | 0.0016 | 0.0017 | 0.0017 | 0.0020 | 0.0023 | 97% |
| V–F | 1.724 | 1 | 0.0016 | 0.0017 | 0.0017 | 0.0018 | 0.0020 | 0.0024 | 99% |
| V–F | 1.724 | 1 | 0.0016 | 0.0016 | 0.0017 | 0.0018 | 0.0020 | 0.0024 | 98% |
| V–F | 1.973 | 2 | 0.0032 | 0.0034 | 0.0041 | 0.0052 | 0.0071 | 0.0091 | 93% |
| V–F | 1.979 | 2 | 0.0032 | 0.0034 | 0.0042 | 0.0053 | 0.0072 | 0.0093 | 92% |
| V–F | 2.007 | 2 | 0.0031 | 0.0033 | 0.0040 | 0.0051 | 0.0069 | 0.0089 | 88% |
| V–F | 2.027 | 2 | 0.0032 | 0.0034 | 0.0043 | 0.0055 | 0.0075 | 0.0096 | 89% |
| Cr–F | 1.681 | 1 | 0.0016 | 0.0016 | 0.0016 | 0.0017 | 0.0019 | 0.0022 | 97% |
| Cr–F | 1.685 | 1 | 0.0016 | 0.0016 | 0.0016 | 0.0017 | 0.0019 | 0.0022 | 96% |
| Cr–F | 1.687 | 1 | 0.0016 | 0.0016 | 0.0016 | 0.0017 | 0.0019 | 0.0022 | 97% |
| Cr–F | 1.691 | 1 | 0.0016 | 0.0016 | 0.0016 | 0.0017 | 0.0019 | 0.0023 | 98% |
| Cr–F | 1.691 | 2 | 0.0016 | 0.0016 | 0.0016 | 0.0016 | 0.0019 | 0.0021 | 96% |
| Cr–F | 1.697 | 2 | 0.0016 | 0.0016 | 0.0016 | 0.0017 | 0.0019 | 0.0022 | 97% |
| Cr–F | 1.991 | 2 | 0.0029 | 0.0031 | 0.0037 | 0.0046 | 0.0061 | 0.0078 | 92% |
| Cr–F | 2.007 | 2 | 0.0030 | 0.0032 | 0.0038 | 0.0048 | 0.0064 | 0.0082 | 90% |
| Ge–F | 1.706 | 1 | 0.0015 | 0.0015 | 0.0016 | 0.0017 | 0.0019 | 0.0022 | 96% |
| Ge–F | 1.709 | 1 | 0.0016 | 0.0016 | 0.0016 | 0.0017 | 0.0019 | 0.0023 | 97% |
| Ge–F | 1.709 | 1 | 0.0016 | 0.0016 | 0.0016 | 0.0017 | 0.0019 | 0.0023 | 96% |
| Ge–F | 1.710 | 1 | 0.0016 | 0.0016 | 0.0016 | 0.0017 | 0.0020 | 0.0023 | 97% |
| Ge–F | 1.836 | 2 | 0.0023 | 0.0023 | 0.0025 | 0.0030 | 0.0038 | 0.0047 | 92% |
| Ge–F | 1.843 | 2 | 0.0023 | 0.0024 | 0.0026 | 0.0031 | 0.0040 | 0.0050 | 92% |
| Ge–F | 1.846 | 2 | 0.0024 | 0.0024 | 0.0027 | 0.0032 | 0.0042 | 0.0053 | 92% |
| Ge–F | 1.852 | 2 | 0.0024 | 0.0025 | 0.0028 | 0.0034 | 0.0044 | 0.0055 | 90% |

Where a shell is narrow, a measurement sees its thermal σ² and the static variance of its lengths added together. By kind, and split at any gap of over 0.2 Å, these are:

| Pair | Contacts in the primitive cell | Mean length (Å) | Static variance (Å²) | Thermal σ² at 20 K (Å²) | At 300 K | Range of lengths (Å) | Range of σ² at 300 K |
| --- | --- | --- | --- | --- | --- | --- | --- |
| F–F | 1 | 1.412 | 0.0000 | 0.0019 | 0.0019 | 1.412 to 1.412 | 0.0019 to 0.0019 |
| V–F from 1.68 Å | 16 | 1.703 | 0.0002 | 0.0016 | 0.0017 | 1.683 to 1.724 | 0.0016 to 0.0018 |
| V–F from 1.97 Å | 8 | 1.996 | 0.0005 | 0.0032 | 0.0053 | 1.973 to 2.027 | 0.0051 to 0.0055 |
| Cr–F from 1.68 Å | 8 | 1.690 | 0.0000 | 0.0016 | 0.0017 | 1.681 to 1.697 | 0.0016 to 0.0017 |
| Cr–F from 1.99 Å | 4 | 1.999 | 0.0001 | 0.0030 | 0.0047 | 1.991 to 2.007 | 0.0046 to 0.0048 |
| Ge–F | 12 | 1.799 | 0.0041 | 0.0021 | 0.0027 | 1.706 to 1.852 | 0.0017 to 0.0034 |

#### Pair distribution

Every pair within 13.5 Å adds a Gaussian of variance σ² at its distance. With ρᵢⱼ(r) the pairs of two elements per Å and per atom, each counted from both of its atoms, ρ the atoms per Å³ and w an element's weight, G(r) = Σ wᵢ·wⱼ·ρᵢⱼ(r)/(⟨w⟩²·r) − 4πr·ρ. Here ρ = 1/14.056. For X-rays w is taken as the atomic number, and for neutrons it is the natural element's scattering length in pymatgen's table. That length is negative for V, whose pairs with the other elements give negative peaks. At 300 K, in 1/Å²:

| r (Å) | X-rays | neutrons |
| --- | --- | --- |
| 1.20 | −1.07 | −1.07 |
| 1.30 | −1.16 | −1.15 |
| 1.40 | −1.10 | −0.94 |
| 1.50 | −1.32 | −1.30 |
| 1.60 | −0.72 | −1.25 |
| 1.70 | 8.76 | 1.31 |
| 1.80 | 1.15 | 0.22 |
| 1.90 | 0.78 | −0.29 |
| 2.00 | 0.34 | −1.43 |
| 2.10 | −1.13 | −1.76 |
| 2.20 | −1.84 | −1.80 |
| 2.30 | −1.52 | −0.96 |
| 2.40 | −0.17 | 1.88 |
| 2.50 | 1.35 | 5.07 |
| 2.60 | 0.88 | 4.21 |
| 2.70 | −0.41 | 1.66 |
| 2.80 | −0.99 | 0.57 |
| 2.90 | −1.26 | 0.07 |
| 3.00 | −1.46 | −0.39 |
| 3.10 | −1.46 | −0.73 |
| 3.20 | −1.19 | −0.86 |
| 3.30 | −0.83 | −0.70 |
| 3.40 | −0.68 | −0.82 |
| 3.50 | 0.14 | −1.22 |
| 3.60 | 1.67 | −0.63 |
| 3.70 | 1.17 | −0.09 |
| 3.80 | −0.13 | −0.78 |
| 3.90 | −0.67 | −1.19 |
| 4.00 | −0.70 | −1.26 |
| 4.10 | −0.22 | −0.93 |
| 4.20 | 0.61 | −0.22 |
| 4.30 | 0.96 | 0.36 |
| 4.40 | 0.88 | 0.83 |
| 4.50 | 0.65 | 1.27 |
| 4.60 | 0.16 | 1.32 |
| 4.70 | −0.27 | 1.00 |
| 4.80 | −0.51 | 0.55 |
| 4.90 | −0.72 | 0.18 |
| 5.00 | −0.77 | 0.00 |
| 5.10 | −0.38 | 0.18 |
| 5.20 | 0.56 | 0.61 |
| 5.30 | 1.40 | 0.68 |
| 5.40 | 1.35 | 0.20 |
| 5.50 | 0.63 | −0.40 |
| 5.60 | 0.11 | −0.80 |
| 5.70 | −0.22 | −1.00 |
| 5.80 | −0.46 | −0.99 |
| 5.90 | −0.51 | −0.74 |
| 6.00 | −0.46 | −0.35 |
| 6.10 | −0.54 | −0.12 |
| 6.20 | −0.75 | −0.22 |
| 6.30 | −0.88 | −0.43 |
| 6.40 | −0.80 | −0.53 |
| 6.50 | −0.56 | −0.51 |
| 6.60 | −0.22 | −0.34 |
| 6.70 | 0.19 | 0.08 |
| 6.80 | 0.53 | 0.65 |
| 6.90 | 0.63 | 1.12 |
| 7.00 | 0.56 | 1.30 |
| 7.10 | 0.53 | 1.17 |
| 7.20 | 0.43 | 0.80 |
| 7.30 | 0.11 | 0.36 |
| 7.40 | −0.16 | −0.03 |
| 7.50 | −0.15 | −0.27 |
| 7.60 | 0.05 | −0.37 |
| 7.70 | 0.21 | −0.41 |
| 7.80 | 0.20 | −0.44 |
| 7.90 | 0.07 | −0.48 |
| 8.00 | −0.04 | −0.45 |

#### Kinetic energies and isotopes

An atom's kinetic energy K is half of its share of every mode's energy, and its mean force constant is its mass times its mean square angular frequency. K exceeds the classical 3kT/2 by an amount that, when hot, goes as the force constant over the mass, so among one element's sites the stiffest draws the heavy isotopes most. Modes too soft to count elsewhere are given their classical energy here. For a nominal isotope one unit heavier than the element's mean mass m, whether or not it has one, ln β = (K/kT − 3/2)/(m + 1), to first order in the mass. For the first site below at 300 K that is (50.407/25.852 − 1.5)/(19.00 + 1) = 22.49×10⁻³. Between two phases at equilibrium the difference of their 1000 ln β is the vibrational part of the fractionation, per thousand. In the heaviest elements the nucleus's size matters more.

| Element | Atoms | Nearest neighbour (Å) | K at 20 K (meV) | K at 300 K | K at 600 K | Force constant (N/m) | 1000 ln β at 300 K | At 600 K |
| --- | --- | --- | --- | --- | --- | --- | --- | --- |
| F | 2 | 1.694 | 30.991 | 50.407 | 84.082 | 206 | 22.49 | 6.31 |
| F | 2 | 1.852 | 32.030 | 48.734 | 82.838 | 163 | 19.26 | 5.11 |
| F | 1 | 1.719 | 30.837 | 49.905 | 83.737 | 194 | 21.52 | 5.98 |
| F | 1 | 1.706 | 33.297 | 50.778 | 84.189 | 208 | 23.21 | 6.41 |
| F | 1 | 1.709 | 33.495 | 50.765 | 84.167 | 207 | 23.19 | 6.39 |
| F | 1 | 1.687 | 32.026 | 50.330 | 83.976 | 202 | 22.34 | 6.21 |
| F | 2 | 1.697 | 30.990 | 50.203 | 83.931 | 201 | 22.10 | 6.17 |
| F | 2 | 1.846 | 31.988 | 48.702 | 82.818 | 162 | 19.19 | 5.09 |
| F | 1 | 1.710 | 33.181 | 50.652 | 84.105 | 205 | 22.97 | 6.33 |
| F | 1 | 1.713 | 31.685 | 50.309 | 83.968 | 202 | 22.30 | 6.20 |
| F | 1 | 1.709 | 32.303 | 50.620 | 84.150 | 207 | 22.91 | 6.38 |
| F | 2 | 1.684 | 31.807 | 50.895 | 84.385 | 216 | 23.44 | 6.60 |
| F | 2 | 1.683 | 31.251 | 50.841 | 84.374 | 216 | 23.33 | 6.59 |
| F | 1 | 1.716 | 31.755 | 50.161 | 83.876 | 199 | 22.02 | 6.11 |
| F | 2 | 1.836 | 32.898 | 49.220 | 83.107 | 171 | 20.20 | 5.37 |
| F | 2 | 1.973 | 30.020 | 47.672 | 82.243 | 144 | 17.20 | 4.53 |
| F | 1 | 1.691 | 31.771 | 50.211 | 83.906 | 200 | 22.11 | 6.14 |
| F | 1 | 1.709 | 33.612 | 50.870 | 84.234 | 209 | 23.39 | 6.46 |
| F | 1 | 1.718 | 31.848 | 50.201 | 83.883 | 199 | 22.10 | 6.12 |
| F | 1 | 1.412 | 20.272 | 47.672 | 82.874 | 173 | 17.20 | 5.14 |
| F | 1 | 1.412 | 19.250 | 47.549 | 82.812 | 171 | 16.97 | 5.08 |
| F | 2 | 1.843 | 32.766 | 49.137 | 83.060 | 170 | 20.04 | 5.32 |
| F | 1 | 1.685 | 33.009 | 50.831 | 84.258 | 211 | 23.31 | 6.48 |
| F | 1 | 1.714 | 30.873 | 49.951 | 83.777 | 196 | 21.61 | 6.02 |
| F | 1 | 1.724 | 30.990 | 49.872 | 83.692 | 192 | 21.46 | 5.93 |
| F | 2 | 1.691 | 30.856 | 50.458 | 84.121 | 207 | 22.59 | 6.35 |
| F | 1 | 1.681 | 33.832 | 51.162 | 84.446 | 217 | 23.95 | 6.66 |
| F | 1 | 1.724 | 30.710 | 49.765 | 83.644 | 191 | 21.25 | 5.89 |
| F | 2 | 1.691 | 31.173 | 50.404 | 84.066 | 205 | 22.49 | 6.30 |
| V | 1 | 1.683 | 37.708 | 55.028 | 86.835 | 791 | 12.10 | 3.45 |
| V | 1 | 1.684 | 37.793 | 54.904 | 86.743 | 783 | 12.01 | 3.42 |
| V | 1 | 1.694 | 37.382 | 54.548 | 86.504 | 761 | 11.74 | 3.33 |
| V | 1 | 1.691 | 37.365 | 54.561 | 86.505 | 761 | 11.75 | 3.33 |
| Cr | 1 | 1.681 | 37.841 | 54.825 | 86.674 | 792 | 11.71 | 3.33 |
| Cr | 1 | 1.685 | 37.816 | 54.704 | 86.585 | 783 | 11.62 | 3.30 |
| Ge | 1 | 1.709 | 28.810 | 48.212 | 82.698 | 613 | 4.96 | 1.35 |
| Ge | 1 | 1.706 | 28.892 | 48.243 | 82.720 | 616 | 4.97 | 1.36 |

### Limits

As a test, six supercells were drawn from the harmonic phonons' own distribution of displacements, with zero-point motion. This is the rms force that the harmonic constants miss in them, as a share of the whole, at the first of 100, 300 and 600 K where it passes 40%. The test's supercell is smaller than the phonons', and has harmonic constants of its own. A large share need not shift an element's mean frequency much.

| T (K) | All atoms of ordering F2-9 | F | V | Cr | Ge |
| --- | --- | --- | --- | --- | --- |
| 300 | 43% | 50% | 31% | 32% | 23% |

| T (K) | All atoms of ordering F2-1 | F | V | Cr | Ge |
| --- | --- | --- | --- | --- | --- |
| 300 | 41% | 49% | 29% | 26% | 27% |

The motion is harmonic, so the peaks are symmetric. These values have no error bar of their own. With the force constants interpolated between the supercell's own wave vectors, ordering F2-9 has imaginary modes down to 0.24i THz, which are left out of any sum that meets them. At q = (0, 1/2, 0) in the conventional cell's reciprocal axes, interpolation gives 0.18i THz, and a supercell that holds that wave vector gives 0.18i THz. So the potential has a weak instability there, and values that hang on the lowest modes are unsure. The potential has no spins, so magnetic order, its heat capacity and its coupling to the lattice are left out. With the force constants interpolated between the supercell's own wave vectors, ordering F2-1 has imaginary modes down to 0.20i THz, which are left out of any sum that meets them. At q = (−1/20, −1/10, 1/10) in the conventional cell's reciprocal axes, interpolation gives 0.20i THz, and a supercell that holds that wave vector gives 0.18 THz. So that mode is an artefact of the interpolation. In ordering F2-9 43% of the rms force at 300 K isn't harmonic, so its values at that temperature and above are rough. In ordering F2-1 41% of the rms force at 300 K isn't harmonic, so its values at that temperature and above are rough. No separate long-range electric term is added to the phonons, so the splitting of longitudinal from transverse optical modes is missing at Γ and rough near it.
